# Simulated properties of Ra2HoIn2I13, polymorph S6

The nominal charges in Ra2HoIn2I13 are Ra +2, Ho +3, In +3 and I -1. A structure search gave the polymorphs and their orderings their names. PET-MAD and PET-OMat are open learned potentials, and are named wherever they're used. Our DFT code, like VASP, is a plane-wave DFT code. These logs supplement a report on the compound, whose other calculations supply the inputs that aren't derived here.

S6, an ordered state, as partly relaxed in r²SCAN+rVV10 with no U, in fractional coordinates:
P1; a 11.354, b 11.385, c 20.175, α 90.9, β 93.7, γ 101.5
Ra 0.140 0.125 0.408
Ra 0.816 0.806 0.546
Ra 0.482 0.453 0.704
Ra 0.196 0.174 0.885
Ra 0.845 0.807 0.086
Ra 0.488 0.462 0.200
Ho 0.814 0.841 0.325
Ho 0.136 0.186 0.659
Ho 0.530 0.529 0.982
In 0.515 0.098 0.290
In 0.939 0.231 0.058
In 0.852 0.434 0.634
In 0.250 0.550 0.384
In 0.228 0.792 0.957
In 0.581 0.885 0.719
I 0.025 0.404 0.385
I 0.627 0.691 0.399
I 0.987 0.003 0.244
I 0.814 0.043 0.422
I 0.808 0.634 0.232
I 0.416 0.007 0.403
I 0.613 0.996 0.599
I 0.694 0.297 0.289
I 0.023 0.367 0.168
I 0.017 0.779 0.406
I 0.603 0.907 0.239
I 0.659 0.471 0.550
I 0.391 0.374 0.372
I 0.361 0.731 0.699
I 0.957 0.064 0.746
I 0.292 0.325 0.560
I 0.168 0.401 0.752
I 0.126 0.977 0.565
I 0.765 0.355 0.750
I 0.953 0.330 0.935
I 0.025 0.633 0.624
I 0.318 0.682 0.497
I 0.347 0.120 0.731
I 0.924 0.247 0.570
I 0.076 0.844 0.857
I 0.735 0.719 0.716
I 0.720 0.079 0.069
I 0.317 0.371 0.041
I 0.734 0.691 0.926
I 0.511 0.710 0.088
I 0.507 0.345 0.873
I 0.113 0.677 0.060
I 0.277 0.655 0.263
I 0.390 0.001 0.983
I 0.625 0.006 0.835
I 0.698 0.432 0.072
I 0.345 0.632 0.894
I 0.346 0.141 0.196
I 0.079 0.054 0.045
Ra has 7 to 9 I at 3.52–3.93 Å; Ho has 6 I at 2.91–3.11 Å; In has 4 I at 2.67–2.83 Å.
By those neighbours, the Ra polyhedra share corners, edges and faces with one another and form sheets; no two Ho share an anion; no two In share an anion. All the bonds between cations and anions together form a three-dimensional network.

A calculation below may use another cell or other axes, or relax the structure again.

## Magnetism of Ra2HoIn2I13, polymorph S6

These runs look for the magnetic ground state. They fix a Hubbard U, try several fillings of the open shells, and go on to compare spin orders where there are any to compare.

Starting structure, polymorph S6, from a relaxation in r²SCAN+rVV10 that didn't meet its tolerances
atoms  volume (Å³ an atom)
54     47.194

Our DFT code, linear response in r²SCAN+U, polymorph S6, in a first state, with U in = Ho 4.0 eV, cell repeated 1×1×1
Crystal: 54 atoms, lattice volume = 2548.463 Å³
The response gave no U.

Mean energy of the shell's filled levels (eV), polymorph S6, and the U at which r²SCAN+U meets HSE06: U in + (HSE06 − at U in) / (at U in + 1 − at U in)
element  measured from                      HSE06   at U in  at U in + 1  U (eV)
Ho       the mean of the filled I p levels  -4.843  -4.803   -5.394       4.07

Our DFT code, linear response in r²SCAN+U, polymorph S6, in the lowest state of the search below, with U in = Ho 4.07 eV, cell repeated 1×1×1
Crystal: 54 atoms, lattice volume = 2548.463 Å³
Ho (atom 45 and its equivalents): n₀ = 10.0082, χ₀ = -0.0288 eV⁻¹, χ = -0.0281 eV⁻¹, U = 0.869 eV
Ho (atom 46 and its equivalents): n₀ = 10.0077, χ₀ = -0.0288 eV⁻¹, χ = -0.0281 eV⁻¹, U = 0.844 eV
Ho (atom 47 and its equivalents): n₀ = 10.0068, χ₀ = -0.0282 eV⁻¹, χ = -0.0276 eV⁻¹, U = 0.819 eV

Mean energy of the shell's filled levels (eV), polymorph S6, and the U at which r²SCAN+U meets HSE06: U in + (HSE06 − at U in) / (at U in + 1 − at U in)
element  measured from                      HSE06   at U in  at U in + 1  U (eV)
Ho       the mean of the filled I p levels  -4.843  -4.821   -5.415       4.11

U by element, polymorph S6. The U used comes from the state before the last search, as the mean over that element's sites, and the last column is how far it moves when recalculated in that search's lowest state
element  U used (eV)  from              change (eV)
Ho       4.07         matched to HSE06  0.04

Occupation-matrix control in r²SCAN+U, polymorph S6, Ho with 10 electrons: 63 of 63 starts converged (its two orbital bases give 63 distinct high-spin fillings), and the lowest 10 are listed.

start                                                                          above lowest (eV an ion)  gap (eV)  moments (μB)
↑ z3 xz2 yz2 z(x2-y2) xyz x(x2-3y2) y(3x2-y2), ↓ xz2 x(x2-3y2) y(3x2-y2)       0.0000                    2.56      Ho |m| 4.01 to 4.01
↑ z3 xz2 yz2 z(x2-y2) xyz x(x2-3y2) y(3x2-y2), ↓ xz2 z(x2-y2) xyz              0.0003                    2.55      Ho |m| 4.01 to 4.01
↑ z3 xz2 yz2 z(x2-y2) xyz x(x2-3y2) y(3x2-y2), ↓ xz2 z(x2-y2) y(3x2-y2)        0.0007                    2.55      Ho |m| 4.01 to 4.01
↑ z3 xz2 yz2 z(x2-y2) xyz x(x2-3y2) y(3x2-y2), ↓ z3 xz2 y(3x2-y2)              0.0007                    2.55      Ho |m| 4.01 to 4.01
↑ z3 xz2 yz2 z(x2-y2) xyz x(x2-3y2) y(3x2-y2), ↓ yz2 x(x2-3y2) y(3x2-y2)       0.0010                    2.55      Ho |m| 4.01 to 4.01
↑ z3 xz2 yz2 z(x2-y2) xyz x(x2-3y2) y(3x2-y2), ↓ z3 xz2 yz2                    0.0013                    2.54      Ho |m| 4.01 to 4.01
↑ z3 xz2 yz2 z(x2-y2) xyz x(x2-3y2) y(3x2-y2), ↓ yz2 z(x2-y2) x(x2-3y2)        0.0015                    2.54      Ho |m| 4.01 to 4.01
↑ z3 xz2 yz2 z(x2-y2) xyz x(x2-3y2) y(3x2-y2), ↓ z3 yz2 x(x2-3y2)              0.0015                    2.54      Ho |m| 4.01 to 4.01
↑ z3 xz2 yz2 z(x2-y2) xyz x(x2-3y2) y(3x2-y2), ↓ z(x2-y2) x(x2-3y2) y(3x2-y2)  0.0227                    2.45      Ho |m| 4.01 to 4.01
↑ z3 xz2 yz2 z(x2-y2) xyz x(x2-3y2) y(3x2-y2), ↓ xz2 yz2 z(x2-y2)              0.0228                    2.45      Ho |m| 4.01 to 4.01

The routes to the ground state at that U, polymorph S6. Each is named for its start, which the run is free to leave. The fillings tried have the nominal charge's count of electrons, or one within an electron of it. Where none of them beat the state that the search began with, an element's lowest filling is that state's
route                          E (eV)         gap (eV)  moments (μB)
lowest of all                  -453533.89476  2.56      Ho +4.01,+4.01,+4.01
each element's lowest filling  -453533.89475  2.56      Ho +4.01,+4.01,+4.01
Our code's search              -453533.89469  2.56      Ho +4.01,+4.01,+4.01
U-ramping                      not converged            none

Unlike fillings after relaxation of the cell and atoms in r²SCAN+U+D4, polymorph S6. The spin orders are calculated on filling 1
state      atoms  volume (Å³ an atom)  space group  E (eV)         gap (eV)  moments (μB)
filling 1  54     48.176               P1           -453539.6675   2.53      Ho +4.02,+4.01,+4.02
filling 2  54     48.178               P1           -453539.59678  2.402     Ho +4.01,+4.01,+4.01

The same in HSE06+D4, polymorph S6
state      E (eV)         gap (eV)  moments (μB)
filling 1  -452999.03204  3.127     Ho +4.00,+4.00,+4.00
filling 2  -452999.02648  3.127     Ho +4.00,+4.00,+4.00

The primitive cell to which the supercells and wavevectors below refer, and its spins, polymorph S6
a =  11.4985  -0.0434   0.0600  (Å; length 11.499)
b =  -2.3490  11.1942   0.0075  (Å; length 11.438)
c =  -1.2237  -0.5528  20.2199  (Å; length 20.264)
element  fractional position   moment (μB)
Ho       0.8129 0.8434 0.3249  +4.01
Ho       0.1347 0.1877 0.6604  +4.01
Ho       0.5281 0.5305 0.9827  +4.02

Collinear spin orders in r²SCAN+U, polymorph S6, with the occupation matrices held (which in tests changed such energies by up to about a third): the lowest 14 of 27, each against parallel spins in its own supercell (rows of the matrix on the primitive cell)
supercell    spins   above parallel (meV a primitive cell)  gap (eV)
200/010/001  uudddu  -0.070                                 2.53
100/020/001  uudddu  -0.068                                 2.53
100/010/002  ududud  -0.068                                 2.53
101/011/002  ududud  -0.068                                 2.53
100/011/002  uuuddd  -0.052                                 2.53
101/010/002  uuuddd  -0.052                                 2.54
100/010/001  udd     -0.050                                 2.53
101/010/002  ududud  -0.046                                 2.54
101/010/002  uudddu  -0.045                                 2.54
100/011/002  ududud  -0.044                                 2.53
100/010/001  uud     -0.044                                 2.53
100/011/002  uudddu  -0.043                                 2.53
100/010/001  udu     -0.043                                 2.53
110/020/001  uudddu  -0.042                                 2.53

The order that is called the lowest from here on, polymorph S6
ududud in 100/010/002
It lies 0.002 meV a primitive cell above uudddu in 200/010/001, and is taken because a near-tie goes to the earlier supercell in a fixed list, and to parallel spins.

Heisenberg fit, E = −Σ J s·s′ over pairs of unit spins within 12.75 Å, polymorph S6: 27 orders, rms energy 0.042 meV, rms miss of an order that is left out 0.002 meV
pair   distance (Å)  pairs a cell  J (meV)  error (meV)
Ho–Ho  7.97–7.97     1             -0.013   0.000
Ho–Ho  8.11–8.11     1             -0.012   0.000
Ho–Ho  8.19–8.19     1             -0.009   0.000
Ho–Ho  11.06–11.06   1             -0.000   0.000
Ho–Ho  11.24–11.24   1             -0.000   0.000
Ho–Ho  11.42–11.42   1             -0.000   0.000
Ho–Ho  11.44–11.44   3             -0.000   0.000
Ho–Ho  11.49–11.50   5             -0.000   0.000
Ho–Ho  11.85–11.85   1             -0.000   0.000
Ho–Ho  12.09–12.10   2             -0.000   0.000
Ho–Ho  12.58–12.58   1             -0.000   0.000

Our DFT code, HSE06, polymorph S6, the lowest order, run in supercell 100/010/002
Crystal: 108 atoms, lattice volume = 5203.055 Å³
Magnetization: 0.0000 μB (924.0000 up, 924.0000 down)
Absolute magnetization: 24.4939 μB (∫|ρ↑−ρ↓|, with the PAW one-centre terms)
E sigma→0 (E₀):  -905969.321884 eV

Our DFT code, HSE06, polymorph S6, a rival (udd in 100/010/001), run in supercell 100/010/002
Crystal: 108 atoms, lattice volume = 5203.055 Å³
Magnetization: -8.0000 μB (920.0000 up, 928.0000 down)
Absolute magnetization: 24.4948 μB (∫|ρ↑−ρ↓|, with the PAW one-centre terms)
E sigma→0 (E₀):  -905969.321862 eV

That rival above the lowest order, polymorph S6. It is the closest among the orders that fit one supercell with the lowest, kept their moments before the hybrid and differ from it in the fitted pairs' alignments. The hybrid's difference is rounded to a hundredth of a meV
functional  meV a primitive cell
r²SCAN+U    0.018
HSE06       0.010
other orders that lie below that rival in r²SCAN+U and weren't run in HSE06: 5, the nearest within 0.000 meV of the lowest

No Monte Carlo for polymorph S6, as the fit doesn't determine the couplings: the orders' rms energy is under a tenth of a meV
range of the orders' energies, a spin, over k_B (K): 0.272

The lowest order after its own relaxation in r²SCAN+U+D4, polymorph S6. A supercell has its own k-mesh, so this energy doesn't compare with the primitive cell's
state         atoms  volume (Å³ an atom)  space group  E (eV)         gap (eV)  moments (μB)
lowest order  108    48.176               P1           -907079.33893  2.533     Ho +4.02,-4.01,+4.02,-4.02,+4.01,-4.02

Our DFT code, high-frequency dielectric tensor by linear response in HSE06, polymorph S6, and the hybrid's share of exact exchange
  3.368    0.078   -0.025
  0.078    3.454   -0.015
 -0.025   -0.015    3.604
3 / trace = 3 / 10.425 = 0.288
Our DFT code warned that the k-mesh looks too coarse for this response.

The calculations on polymorph S6 stopped here
The hybrid's relaxation didn't end.

### Limits

An order is the lowest only among the collinear ones that were tried, and on the one state of the open shells that they started from. Any temperature is for classical spins with fitted couplings. For an open f shell that isn't half filled, those leave out the shell's large anisotropy, and the temperature is no prediction.

## Charges and bonding of Ra2HoIn2I13 in polymorph S6

It is one ordered structure, in space group P1.

Bader's analysis divides space at the surfaces across which the electron density has no gradient, so that each nucleus has a basin. The basins were found in the density of all electrons, rebuilt from the projector-augmented waves, with the weights of Yu and Trinkle in critic2. The smooth valence density was then added up in them, since a grid can't resolve the cusps at the nuclei.

The cell has 54 atoms, and these vectors in Å, which fix the axes x, y and z and all fractional coordinates: a₁ = (11.3536, 0.0000, 0.0000); a₂ = (-2.2773, 11.1545, 0.0000); a₃ = (-1.3155, -0.5915, 20.1231). The 4f electrons of Ho are kept in the core, so their levels, moments and transitions are left out. The density is that of r²SCAN+rVV10 in VASP at 600 eV, on a 2×2×1 mesh of k-points, and is tabulated on a grid of 180×180×300 points.

```
       N       E                     dE             d eps       ncg     rms          rms(c)
DAV:   1    -0.163405837324E+04   -0.16341E+04   -0.13145E+01  3520   0.117E+01    0.788E+00
DAV:   2    -0.163416153559E+04   -0.10316E+00   -0.14115E+00  4288   0.700E+00    0.657E+00
DAV:   3    -0.163416590485E+04   -0.43693E-02   -0.17396E-01  4288   0.364E+00    0.243E+00
DAV:   4    -0.163416829969E+04   -0.23948E-02   -0.47454E-02  4288   0.110E+00    0.538E-01
DAV:   5    -0.163416954265E+04   -0.12430E-02   -0.13439E-02  4288   0.794E-01    0.547E-01
DAV:   6    -0.163416995069E+04   -0.40803E-03   -0.44158E-03  4288   0.339E-01    0.509E-01
DAV:   7    -0.163417027805E+04   -0.32737E-03   -0.27075E-03  4264   0.313E-01    0.567E-01
DAV:   8    -0.163417029596E+04   -0.17905E-04   -0.11837E-03  4288   0.193E-01    0.262E-01
DAV:   9    -0.163417032167E+04   -0.25719E-04   -0.35072E-04  2240   0.117E-01    0.230E-01
DAV:  10    -0.163417033853E+04   -0.16851E-04   -0.15508E-04  1792   0.646E-02    0.231E-01
DAV:  11    -0.163417033844E+04    0.81938E-07   -0.81766E-05  1792   0.737E-02
   1 F= -.16341703E+04 E0= -.16341703E+04  d E =-.914732E-25
```

This is critic2's table, with the atoms in order of atomic number. Volumes are in bohr³, each of 0.14818 Å³. The last column has the valence electrons in each basin, and the columns cp, ncp and mult, which label the sites, aren't used. Nor are Pop and Lap, the sums of the whole density and its Laplacian, which the cusps spoil.

```
* Integrated atomic properties
# Integrable properties 1 to 4
# Id   cp   ncp   Name  Z   mult     Volume            Pop             Lap          electrons
  1    1    1      In   49  --   1.43729719E+02  4.72577870E+01  8.68606173E-03  1.18668451E+01
  2    2    2      In   49  --   1.41034176E+02  4.60777732E+01 -5.86258484E-01  1.18543277E+01
  3    3    3      In   49  --   1.42021002E+02  4.67453832E+01 -2.26802818E-01  1.18757628E+01
  4    4    4      In   49  --   1.41797877E+02  4.83450327E+01  1.13134787E+00  1.18551390E+01
  5    5    5      In   49  --   1.44870069E+02  4.64738792E+01  1.09339326E-01  1.18655773E+01
  6    6    6      In   49  --   1.43691570E+02  4.60707390E+01  7.23282171E-02  1.18608889E+01
  7    7    7      I    53  --   3.93644454E+02  5.13750036E+01  6.71600259E-01  7.48909718E+00
  8    8    8      I    53  --   3.63834839E+02  5.19434080E+01 -6.13836680E-02  7.67772523E+00
  9    9    9      I    53  --   3.97189851E+02  5.17125479E+01 -1.27296847E+00  7.70174973E+00
  10   10   10     I    53  --   3.44661394E+02  5.18828518E+01  1.09768155E-01  7.69282951E+00
  11   11   11     I    53  --   3.57825427E+02  5.20089249E+01  3.17078382E+00  7.68191642E+00
  12   12   12     I    53  --   4.01036843E+02  5.37936997E+01  1.45843398E+00  7.45569951E+00
  13   13   13     I    53  --   4.11457763E+02  5.17613079E+01  8.14414226E-01  7.48822024E+00
  14   14   14     I    53  --   3.84216384E+02  5.17969213E+01  6.79561511E-01  7.43894144E+00
  15   15   15     I    53  --   3.83852072E+02  5.23307123E+01 -4.70571801E-02  7.40601765E+00
  16   16   16     I    53  --   3.60340382E+02  5.63629173E+01 -1.21463243E+00  7.67826265E+00
  17   17   17     I    53  --   3.28516144E+02  5.14215883E+01 -7.47818387E-02  7.50638815E+00
  18   18   18     I    53  --   4.10292345E+02  5.32830728E+01 -1.41723590E-01  7.51790798E+00
  19   19   19     I    53  --   3.46828137E+02  5.14401513E+01 -1.42126249E+00  7.57847294E+00
  20   20   20     I    53  --   3.71239663E+02  5.18474387E+01 -2.61668872E-01  7.48545059E+00
  21   21   21     I    53  --   3.64884892E+02  5.17042427E+01 -7.64145854E-01  7.65668010E+00
  22   22   22     I    53  --   3.69906350E+02  5.21347520E+01 -3.09473463E-01  7.70333328E+00
  23   23   23     I    53  --   3.54924850E+02  5.17561041E+01 -1.03952633E-01  7.69160890E+00
  24   24   24     I    53  --   3.57556761E+02  5.17998402E+01  9.06086971E-01  7.68637763E+00
  25   25   25     I    53  --   3.78608533E+02  6.28210513E+01  3.34627367E+00  7.42327936E+00
  26   26   26     I    53  --   4.19771792E+02  5.12851218E+01 -1.72412790E-01  7.47154983E+00
  27   27   27     I    53  --   3.73038250E+02  5.24565730E+01 -5.69388996E-03  7.43252095E+00
  28   28   28     I    53  --   3.71927482E+02  5.20591912E+01 -1.65340332E+00  7.39678082E+00
  29   29   29     I    53  --   3.63967794E+02  5.19258919E+01 -4.03483193E-01  7.68019468E+00
  30   30   30     I    53  --   3.31687723E+02  5.19015168E+01  1.37757184E-02  7.49631772E+00
  31   31   31     I    53  --   4.15771227E+02  5.21956149E+01 -3.69348374E-02  7.46079039E+00
  32   32   32     I    53  --   3.53426301E+02  5.22546978E+01 -1.65988884E+00  7.57210522E+00
  33   33   33     I    53  --   3.83509958E+02  5.14815900E+01  3.25800595E-01  7.48341820E+00
  34   34   34     I    53  --   3.48364442E+02  5.28853963E+01  7.73022459E-01  7.70370530E+00
  35   35   35     I    53  --   4.10748350E+02  5.23892498E+01  1.82271538E-01  7.67212929E+00
  36   36   36     I    53  --   3.40810798E+02  5.20752371E+01 -6.78739657E-02  7.69254150E+00
  37   37   37     I    53  --   3.54257233E+02  5.30291593E+01 -5.91717754E-02  7.68207653E+00
  38   38   38     I    53  --   4.04787339E+02  5.22189252E+01 -7.31701907E-01  7.46127569E+00
  39   39   39     I    53  --   4.11039940E+02  7.36326570E+01 -3.77133213E+00  7.47765380E+00
  40   40   40     I    53  --   3.68574500E+02  5.45264370E+01 -1.47303199E+00  7.45217292E+00
  41   41   41     I    53  --   3.97895573E+02  5.14564614E+01 -4.48650187E-01  7.37539306E+00
  42   42   42     I    53  --   3.59200163E+02  5.15630560E+01 -5.94958491E-02  7.67488529E+00
  43   43   43     I    53  --   3.51236829E+02  5.88024444E+01  6.47850144E-01  7.50705091E+00
  44   44   44     I    53  --   3.99136332E+02  5.16968762E+01  1.27999555E-01  7.47534007E+00
  45   45   45     I    53  --   3.39841669E+02  5.15067527E+01  1.24839776E+00  7.57738271E+00
  46   46   46     Ho   67  --   1.12650432E+02  6.04019722E+01  1.55509639E-01  7.18590495E+00
  47   47   47     Ho   67  --   1.13451362E+02  6.17255082E+01  2.09989311E-02  7.18523998E+00
  48   48   48     Ho   67  --   1.13490997E+02  6.16266128E+01  2.25822947E-02  7.17819679E+00
  49   49   49     Ra   88  --   2.38154445E+02  7.94276851E+01  2.18320508E-02  8.42143408E+00
  50   50   50     Ra   88  --   2.37396129E+02  9.79099890E+01 -5.33967966E-01  8.43230895E+00
  51   51   51     Ra   88  --   2.37892189E+02  8.19893928E+01  2.87747863E-01  8.43074789E+00
  52   52   52     Ra   88  --   2.32845157E+02  8.00394029E+01 -4.64252761E-02  8.42683773E+00
  53   53   53     Ra   88  --   2.37112228E+02  8.68360435E+01  3.02969260E-01  8.43070704E+00
  54   54   54     Ra   88  --   2.37932919E+02  9.07066231E+01  1.00019783E+00  8.42483805E+00
------------------------------------------------------------------------------------------------
  Sum                            1.71978810E+04  3.05615321E+03 -1.16271437E-11  4.38000000E+02
```

critic2 took 32.6 s, reading the grids included, with 16 threads (AMD EPYC).

The basins hold 438.000 of the cell's 438 valence electrons, and fill 2548.46 of its 2548.46 Å³. An atom's charge is the valence count that the calculation gives it, less the electrons N in its basin. Its radius is that of a sphere of the basin's volume.

| Site | Atoms | Fractional position | Valence | N | Charge (e) | Volume (Å³) | Radius (Å) |
| --- | --- | --- | --- | --- | --- | --- | --- |
| Ra1 | 1 | 0.140 0.125 0.408 | 10 | 8.421 | +1.579 | 35.29 | 2.03 |
| Ra2 | 1 | 0.816 0.806 0.546 | 10 | 8.432 | +1.568 | 35.18 | 2.03 |
| Ra3 | 1 | 0.481 0.453 0.704 | 10 | 8.431 | +1.569 | 35.25 | 2.03 |
| Ra4 | 1 | 0.196 0.174 0.885 | 10 | 8.427 | +1.573 | 34.50 | 2.02 |
| Ra5 | 1 | 0.845 0.807 0.086 | 10 | 8.431 | +1.569 | 35.14 | 2.03 |
| Ra6 | 1 | 0.488 0.462 0.200 | 10 | 8.425 | +1.575 | 35.26 | 2.03 |
| Ho1 | 1 | 0.814 0.841 0.325 | 9 | 7.186 | +1.814 | 16.69 | 1.59 |
| Ho2 | 1 | 0.136 0.186 0.659 | 9 | 7.185 | +1.815 | 16.81 | 1.59 |
| Ho3 | 1 | 0.530 0.529 0.982 | 9 | 7.178 | +1.822 | 16.82 | 1.59 |
| In1 | 1 | 0.515 0.098 0.290 | 13 | 11.867 | +1.133 | 21.30 | 1.72 |
| In2 | 1 | 0.939 0.231 0.058 | 13 | 11.854 | +1.146 | 20.90 | 1.71 |
| In3 | 1 | 0.852 0.434 0.634 | 13 | 11.876 | +1.124 | 21.05 | 1.71 |
| In4 | 1 | 0.250 0.550 0.384 | 13 | 11.855 | +1.145 | 21.01 | 1.71 |
| In5 | 1 | 0.228 0.792 0.957 | 13 | 11.866 | +1.134 | 21.47 | 1.72 |
| In6 | 1 | 0.581 0.885 0.719 | 13 | 11.861 | +1.139 | 21.29 | 1.72 |
| I1 | 1 | 0.025 0.404 0.385 | 7 | 7.489 | -0.489 | 58.33 | 2.41 |
| I2 | 1 | 0.627 0.691 0.399 | 7 | 7.678 | -0.678 | 53.91 | 2.34 |
| I3 | 1 | 0.987 0.003 0.244 | 7 | 7.702 | -0.702 | 58.86 | 2.41 |
| I4 | 1 | 0.814 0.043 0.422 | 7 | 7.693 | -0.693 | 51.07 | 2.30 |
| I5 | 1 | 0.808 0.634 0.232 | 7 | 7.682 | -0.682 | 53.02 | 2.33 |
| I6 | 1 | 0.416 0.007 0.403 | 7 | 7.456 | -0.456 | 59.43 | 2.42 |
| I7 | 1 | 0.613 0.996 0.599 | 7 | 7.488 | -0.488 | 60.97 | 2.44 |
| I8 | 1 | 0.694 0.297 0.289 | 7 | 7.439 | -0.439 | 56.93 | 2.39 |
| I9 | 1 | 0.023 0.367 0.168 | 7 | 7.406 | -0.406 | 56.88 | 2.39 |
| I10 | 1 | 0.017 0.779 0.406 | 7 | 7.678 | -0.678 | 53.40 | 2.34 |
| I11 | 1 | 0.603 0.907 0.239 | 7 | 7.506 | -0.506 | 48.68 | 2.27 |
| I12 | 1 | 0.659 0.471 0.550 | 7 | 7.518 | -0.518 | 60.80 | 2.44 |
| I13 | 1 | 0.391 0.374 0.372 | 7 | 7.579 | -0.579 | 51.39 | 2.31 |
| I14 | 1 | 0.361 0.731 0.699 | 7 | 7.486 | -0.486 | 55.01 | 2.36 |
| I15 | 1 | 0.957 0.064 0.746 | 7 | 7.657 | -0.657 | 54.07 | 2.35 |
| I16 | 1 | 0.292 0.325 0.560 | 7 | 7.703 | -0.703 | 54.81 | 2.36 |
| I17 | 1 | 0.168 0.401 0.752 | 7 | 7.692 | -0.692 | 52.59 | 2.32 |
| I18 | 1 | 0.126 0.977 0.565 | 7 | 7.686 | -0.686 | 52.98 | 2.33 |
| I19 | 1 | 0.765 0.355 0.750 | 7 | 7.423 | -0.423 | 56.10 | 2.37 |
| I20 | 1 | 0.953 0.330 0.935 | 7 | 7.471 | -0.471 | 62.20 | 2.46 |
| I21 | 1 | 0.025 0.633 0.624 | 7 | 7.433 | -0.433 | 55.28 | 2.36 |
| I22 | 1 | 0.318 0.682 0.497 | 7 | 7.397 | -0.397 | 55.11 | 2.36 |
| I23 | 1 | 0.347 0.120 0.731 | 7 | 7.680 | -0.680 | 53.93 | 2.34 |
| I24 | 1 | 0.924 0.247 0.570 | 7 | 7.496 | -0.496 | 49.15 | 2.27 |
| I25 | 1 | 0.076 0.844 0.857 | 7 | 7.461 | -0.461 | 61.61 | 2.45 |
| I26 | 1 | 0.735 0.719 0.716 | 7 | 7.572 | -0.572 | 52.37 | 2.32 |
| I27 | 1 | 0.720 0.079 0.069 | 7 | 7.483 | -0.483 | 56.83 | 2.39 |
| I28 | 1 | 0.317 0.371 0.041 | 7 | 7.704 | -0.704 | 51.62 | 2.31 |
| I29 | 1 | 0.734 0.691 0.926 | 7 | 7.672 | -0.672 | 60.87 | 2.44 |
| I30 | 1 | 0.511 0.710 0.088 | 7 | 7.692 | -0.692 | 50.50 | 2.29 |
| I31 | 1 | 0.507 0.345 0.873 | 7 | 7.682 | -0.682 | 52.50 | 2.32 |
| I32 | 1 | 0.113 0.677 0.060 | 7 | 7.461 | -0.461 | 59.98 | 2.43 |
| I33 | 1 | 0.277 0.655 0.263 | 7 | 7.478 | -0.478 | 60.91 | 2.44 |
| I34 | 1 | 0.390 0.001 0.983 | 7 | 7.452 | -0.452 | 54.62 | 2.35 |
| I35 | 1 | 0.625 0.006 0.835 | 7 | 7.375 | -0.375 | 58.96 | 2.41 |
| I36 | 1 | 0.698 0.432 0.072 | 7 | 7.675 | -0.675 | 53.23 | 2.33 |
| I37 | 1 | 0.345 0.632 0.894 | 7 | 7.507 | -0.507 | 52.05 | 2.32 |
| I38 | 1 | 0.346 0.141 0.196 | 7 | 7.475 | -0.475 | 59.15 | 2.42 |
| I39 | 1 | 0.079 0.054 0.045 | 7 | 7.577 | -0.577 | 50.36 | 2.29 |

For an error bar the charges were found again in r²SCAN with lighter settings: 500 eV, a 1×1×1 mesh, a grid of 144×144×240 points and no rVV10.

```
* Integrated atomic properties
# Integrable properties 1 to 4
# Id   cp   ncp   Name  Z   mult     Volume            Pop             Lap          electrons
  1    1    1      In   49  --   1.43641583E+02  4.61495866E+01 -3.90704430E-02  1.18647977E+01
  2    2    2      In   49  --   1.40949523E+02  5.20328665E+01  1.37475434E+00  1.18524673E+01
  3    3    3      In   49  --   1.41907138E+02  4.63962675E+01  2.57891230E-01  1.18727074E+01
  4    4    4      In   49  --   1.41753185E+02  4.72652022E+01 -7.77313889E-01  1.18542119E+01
  5    5    5      In   49  --   1.44841750E+02  4.75937215E+01 -5.09446713E-03  1.18650674E+01
  6    6    6      In   49  --   1.43645044E+02  4.48219944E+01 -8.80760056E-01  1.18604817E+01
  7    7    7      I    53  --   3.93834867E+02  5.10351652E+01  6.02843556E-01  7.49153693E+00
  8    8    8      I    53  --   3.63808593E+02  5.08801364E+01 -6.43612308E-04  7.67734711E+00
  9    9    9      I    53  --   3.97279722E+02  5.09599031E+01 -8.19993568E-01  7.70300284E+00
  10   10   10     I    53  --   3.44694247E+02  5.16144617E+01  4.57092907E+00  7.69631271E+00
  11   11   11     I    53  --   3.57952413E+02  5.15837987E+01  5.13076290E-01  7.68554384E+00
  12   12   12     I    53  --   4.00865530E+02  5.28262731E+01  3.88578513E+00  7.45446578E+00
  13   13   13     I    53  --   4.11589958E+02  5.12913121E+01  4.86571494E-01  7.48971843E+00
  14   14   14     I    53  --   3.84285939E+02  5.15622075E+01  8.61325853E-01  7.44046593E+00
  15   15   15     I    53  --   3.83795847E+02  5.12928801E+01  3.53017624E-01  7.40478839E+00
  16   16   16     I    53  --   3.60312769E+02  5.05097405E+01  3.85742499E+00  7.68034405E+00
  17   17   17     I    53  --   3.28529120E+02  5.10705763E+01  2.07978087E-01  7.50728719E+00
  18   18   18     I    53  --   4.10354709E+02  7.78484731E+01  2.42776511E-01  7.51768323E+00
  19   19   19     I    53  --   3.46815295E+02  5.22545800E+01  2.42409443E+00  7.58017891E+00
  20   20   20     I    53  --   3.71228033E+02  5.35437918E+01  3.10449234E+00  7.48656765E+00
  21   21   21     I    53  --   3.64863964E+02  5.47642108E+01 -8.45593465E-01  7.65654787E+00
  22   22   22     I    53  --   3.69935595E+02  5.21668016E+01  3.80357410E-01  7.70453929E+00
  23   23   23     I    53  --   3.55008470E+02  5.11654606E+01 -1.04090223E+00  7.69486345E+00
  24   24   24     I    53  --   3.57691119E+02  5.10284792E+01  4.39455560E-01  7.69024757E+00
  25   25   25     I    53  --   3.78409033E+02  5.78922733E+01 -9.26774518E-01  7.42156972E+00
  26   26   26     I    53  --   4.19869796E+02  5.08108719E+01  3.05809164E-01  7.47277266E+00
  27   27   27     I    53  --   3.73090525E+02  5.10431281E+01 -3.94953090E-01  7.43438802E+00
  28   28   28     I    53  --   3.71915035E+02  5.15563378E+01 -1.46711234E+00  7.39651261E+00
  29   29   29     I    53  --   3.63985155E+02  5.21929522E+01 -7.26194566E-01  7.68195358E+00
  30   30   30     I    53  --   3.31641059E+02  5.14612644E+01 -5.31921983E-01  7.49724958E+00
  31   31   31     I    53  --   4.15890774E+02  5.15310636E+01 -4.36343705E-01  7.45952946E+00
  32   32   32     I    53  --   3.53469949E+02  5.26028361E+01  3.76648180E+00  7.57401625E+00
  33   33   33     I    53  --   3.83672074E+02  4.96362265E+01  3.38747273E-01  7.48620102E+00
  34   34   34     I    53  --   3.48343228E+02  5.15226624E+01 -3.94831577E-03  7.70358904E+00
  35   35   35     I    53  --   4.10740233E+02  5.06458455E+01 -4.12114474E-01  7.67300951E+00
  36   36   36     I    53  --   3.40838431E+02  5.19391682E+01 -1.07237634E-01  7.69558348E+00
  37   37   37     I    53  --   3.54339635E+02  5.14467917E+01  6.56446634E-01  7.68526770E+00
  38   38   38     I    53  --   4.04689632E+02  5.00274607E+01  1.05581559E+00  7.46097463E+00
  39   39   39     I    53  --   4.11211783E+02  5.31829199E+01 -2.03031427E-01  7.47938405E+00
  40   40   40     I    53  --   3.68642478E+02  5.86618672E+01 -3.77238572E-01  7.45467177E+00
  41   41   41     I    53  --   3.97873253E+02  5.13821564E+01 -1.30126411E-01  7.37401843E+00
  42   42   42     I    53  --   3.59166790E+02  5.17551147E+01 -2.01125218E+00  7.67654588E+00
  43   43   43     I    53  --   3.51204701E+02  5.06132075E+01 -1.35824727E-01  7.50726984E+00
  44   44   44     I    53  --   3.98983410E+02  5.29642700E+01 -4.78499717E-01  7.47323231E+00
  45   45   45     I    53  --   3.39818057E+02  5.17623607E+01  1.15838972E+00  7.57891862E+00
  46   46   46     Ho   67  --   1.12880556E+02  7.07846114E+01 -1.82904446E-01  7.18768238E+00
  47   47   47     Ho   67  --   1.13691874E+02  6.17478473E+01 -8.93575071E-02  7.18723123E+00
  48   48   48     Ho   67  --   1.13718112E+02  6.17997916E+01 -2.59094213E-01  7.17952830E+00
  49   49   49     Ra   88  --   2.37762445E+02  1.34857126E+02 -1.47478289E+01  8.41174013E+00
  50   50   50     Ra   88  --   2.37394322E+02  8.14185317E+01 -8.05285492E-01  8.42836341E+00
  51   51   51     Ra   88  --   2.37603939E+02  8.45028094E+01 -1.68797194E+00  8.42276209E+00
  52   52   52     Ra   88  --   2.32782903E+02  8.28023955E+01 -4.65362947E-02  8.42200555E+00
  53   53   53     Ra   88  --   2.36753103E+02  7.94734971E+01 -9.93583285E-01  8.42199185E+00
  54   54   54     Ra   88  --   2.37914353E+02  7.99379253E+01  7.20043410E-01  8.42086170E+00
------------------------------------------------------------------------------------------------
  Sum                            1.71978810E+04  3.07361320E+03  1.30939704E-11  4.37999999E+02
```

critic2 took 24.4 s, reading the grids included, with 16 threads (AMD EPYC).

Then they were found with those settings in the hybrid HSE06.

```
       N       E                     dE             d eps       ncg     rms          rms(c)
DAV:   1    -0.187295431297E+03   -0.18730E+03   -0.77294E+00   960   0.154E+01    0.338E+00
DAV:   2    -0.187388768722E+03   -0.93337E-01   -0.74753E-01  1024   0.486E+00    0.256E+00
DAV:   3    -0.187392073181E+03   -0.33045E-02   -0.10478E-01  1024   0.225E+00    0.198E+00
DAV:   4    -0.187390038404E+03    0.20348E-02   -0.26776E-02   736   0.112E+00    0.151E+00
DAV:   5    -0.187388272122E+03    0.17663E-02   -0.88297E-03   592   0.699E-01    0.116E+00
DAV:   6    -0.187386981123E+03    0.12910E-02   -0.20617E-03   400   0.655E-01    0.871E-01
DAV:   7    -0.187386955982E+03    0.25141E-04   -0.85514E-03   528   0.464E-01    0.647E-01
DAV:   8    -0.187386850604E+03    0.10538E-03   -0.13936E-03   352   0.528E-01    0.491E-01
DAV:   9    -0.187386789789E+03    0.60815E-04   -0.13760E-03   352   0.368E-01    0.379E-01
DAV:  10    -0.187386797431E+03   -0.76418E-05   -0.12210E-03   352   0.488E-01    0.284E-01
DAV:  11    -0.187386850811E+03   -0.53380E-04   -0.12077E-03   352   0.357E-01    0.220E-01
DAV:  12    -0.187386923717E+03   -0.72906E-04   -0.10860E-03   352   0.467E-01    0.166E-01
DAV:  13    -0.187387007932E+03   -0.84215E-04   -0.10358E-03   352   0.338E-01    0.132E-01
DAV:  14    -0.187387090708E+03   -0.82776E-04   -0.91017E-04   352   0.436E-01
   1 F= -.18738709E+03 E0= -.18738709E+03  d E =-.214325E-23
```

```
* Integrated atomic properties
# Integrable properties 1 to 4
# Id   cp   ncp   Name  Z   mult     Volume            Pop             Lap          electrons
  1    1    1      In   49  --   1.43399640E+02  4.61402545E+01 -8.58781869E-03  1.18552798E+01
  2    2    2      In   49  --   1.40767047E+02  5.20243582E+01  1.24547465E+00  1.18439042E+01
  3    3    3      In   49  --   1.41681130E+02  4.63869980E+01  3.52836424E-01  1.18632382E+01
  4    4    4      In   49  --   1.41528433E+02  4.72562265E+01 -5.86678166E-01  1.18451958E+01
  5    5    5      In   49  --   1.44588927E+02  4.75842611E+01  3.23004465E-02  1.18555833E+01
  6    6    6      In   49  --   1.43460718E+02  4.48138099E+01 -7.96986699E-01  1.18522997E+01
  7    7    7      I    53  --   3.94025963E+02  5.10368847E+01  1.42235709E+00  7.49377700E+00
  8    8    8      I    53  --   3.63712213E+02  5.08812514E+01 -1.55042499E-01  7.67829256E+00
  9    9    9      I    53  --   3.97354869E+02  5.09599962E+01 -8.54243996E-01  7.70327751E+00
  10   10   10     I    53  --   3.44657804E+02  5.16144070E+01  4.21866313E+00  7.69602062E+00
  11   11   11     I    53  --   3.57910007E+02  5.15835789E+01  5.96332397E-01  7.68524093E+00
  12   12   12     I    53  --   4.00862513E+02  5.28272447E+01  3.54630006E+00  7.45607785E+00
  13   13   13     I    53  --   4.11939476E+02  5.12926372E+01  4.94927680E-01  7.49174599E+00
  14   14   14     I    53  --   3.84424320E+02  5.15640906E+01  9.62870996E-01  7.44278252E+00
  15   15   15     I    53  --   3.84020331E+02  5.12955894E+01  3.38268979E-01  7.40801905E+00
  16   16   16     I    53  --   3.60233367E+02  5.05104063E+01  3.50514264E+00  7.68075315E+00
  17   17   17     I    53  --   3.28247463E+02  5.10713544E+01  2.14275844E-01  7.50819647E+00
  18   18   18     I    53  --   4.10875546E+02  7.78495792E+01  3.60231241E-01  7.51924603E+00
  19   19   19     I    53  --   3.46745782E+02  5.22555335E+01  2.32424812E+00  7.58105816E+00
  20   20   20     I    53  --   3.71250695E+02  5.35461889E+01  3.12165870E+00  7.48933637E+00
  21   21   21     I    53  --   3.64901771E+02  5.47674100E+01 -7.30983098E-01  7.65948167E+00
  22   22   22     I    53  --   3.69849377E+02  5.21665537E+01  2.55533350E-01  7.70414035E+00
  23   23   23     I    53  --   3.55023027E+02  5.11656040E+01 -1.00295484E+00  7.69474575E+00
  24   24   24     I    53  --   3.57690080E+02  5.10281713E+01  3.72626178E-01  7.68989255E+00
  25   25   25     I    53  --   3.78436467E+02  5.78938647E+01 -1.15954597E+00  7.42354042E+00
  26   26   26     I    53  --   4.20136343E+02  5.08124378E+01  2.92029026E-01  7.47494595E+00
  27   27   27     I    53  --   3.73121912E+02  5.10444281E+01 -4.20794214E-01  7.43606545E+00
  28   28   28     I    53  --   3.72163854E+02  5.15592746E+01 -1.54646141E+00  7.40006911E+00
  29   29   29     I    53  --   3.63945957E+02  5.21931916E+01 -8.64842656E-01  7.68194756E+00
  30   30   30     I    53  --   3.31295920E+02  5.14616191E+01 -4.87462383E-01  7.49770242E+00
  31   31   31     I    53  --   4.16313331E+02  5.15329094E+01 -3.36393448E-01  7.46199596E+00
  32   32   32     I    53  --   3.53363316E+02  5.26029935E+01  3.66547665E+00  7.57409608E+00
  33   33   33     I    53  --   3.83733875E+02  4.96378332E+01  3.39621246E-01  7.48819825E+00
  34   34   34     I    53  --   3.48231191E+02  5.15228879E+01  3.55954960E-02  7.70337460E+00
  35   35   35     I    53  --   4.10769088E+02  5.06463695E+01 -3.97443025E-01  7.67384314E+00
  36   36   36     I    53  --   3.40781897E+02  5.19390176E+01 -1.15624517E-01  7.69516072E+00
  37   37   37     I    53  --   3.54334218E+02  5.14474274E+01  6.65793584E-01  7.68576456E+00
  38   38   38     I    53  --   4.04712539E+02  5.00287865E+01  1.02414458E+00  7.46279900E+00
  39   39   39     I    53  --   4.11578671E+02  5.31846014E+01 -2.39068003E-01  7.48181482E+00
  40   40   40     I    53  --   3.68658401E+02  5.86632156E+01 -5.60598915E-01  7.45637490E+00
  41   41   41     I    53  --   3.98215720E+02  5.13838505E+01 -1.26109548E-01  7.37651870E+00
  42   42   42     I    53  --   3.59121740E+02  5.17562808E+01 -1.99846363E+00  7.67739902E+00
  43   43   43     I    53  --   3.51037563E+02  5.06142436E+01 -1.65484001E-01  7.50844863E+00
  44   44   44     I    53  --   3.99241444E+02  5.29654562E+01 -4.33776004E-01  7.47497740E+00
  45   45   45     I    53  --   3.39791234E+02  5.17633882E+01  1.29901260E+00  7.57972237E+00
  46   46   46     Ho   67  --   1.13378615E+02  7.07813065E+01 -2.06261860E-01  7.18423001E+00
  47   47   47     Ho   67  --   1.14179516E+02  6.17444971E+01 -9.51470680E-02  7.18357749E+00
  48   48   48     Ho   67  --   1.14205141E+02  6.17964545E+01 -2.56139036E-01  7.17582361E+00
  49   49   49     Ra   88  --   2.37396037E+02  1.34860599E+02 -1.45306656E+01  8.41433382E+00
  50   50   50     Ra   88  --   2.37040457E+02  8.14222932E+01 -7.59679544E-01  8.43124520E+00
  51   51   51     Ra   88  --   2.37238844E+02  8.45066925E+01 -1.56790273E+00  8.42575052E+00
  52   52   52     Ra   88  --   2.32356551E+02  8.28054890E+01 -2.63070435E-03  8.42411977E+00
  53   53   53     Ra   88  --   2.36342620E+02  7.94773746E+01 -1.02498534E+00  8.42498300E+00
  54   54   54     Ra   88  --   2.37608086E+02  7.99415404E+01  7.45235660E-01  8.42359158E+00
------------------------------------------------------------------------------------------------
  Sum                            1.71978810E+04  3.07361271E+03 -3.19874127E-11  4.37999999E+02
```

The error bar is the root of the sum of the squares of the two changes in each element's mean. It covers the settings and the choice between these two functionals, and not the choice of how to divide space.

| Element | First run (e) | Lighter settings (e) | HSE06 (e) | ± |
| --- | --- | --- | --- | --- |
| Ra | +1.572 | +1.579 | +1.576 | 0.007 |
| Ho | +1.817 | +1.815 | +1.819 | 0.004 |
| In | +1.137 | +1.138 | +1.147 | 0.009 |
| I | -0.557 | -0.558 | -0.559 | 0.002 |

Hirshfeld's rule divides space otherwise. It shares the density at each point among the atoms in proportion to their free, neutral densities, and usually gives smaller charges. Here it was applied to the smooth valence density of the first run.

```
* Integrated atomic properties
# Integrable properties 1 to 4
# Id   cp   ncp   Name  Z   mult     Volume            Pop             Lap          electrons
  1    1    1      In   49  --   2.46627787E+02  4.80938020E+01  7.35820062E-01  1.26682690E+01
  2    2    2      In   49  --   2.36466691E+02  4.69299134E+01  7.72864435E-01  1.26721775E+01
  3    3    3      In   49  --   2.41404589E+02  4.75757200E+01  6.99589922E-01  1.26710324E+01
  4    4    4      In   49  --   2.34814887E+02  4.91971484E+01  7.82238309E-01  1.26730727E+01
  5    5    5      In   49  --   2.50805848E+02  4.73124167E+01  7.46820795E-01  1.26694594E+01
  6    6    6      In   49  --   2.40467086E+02  4.69171502E+01  7.47511257E-01  1.26731141E+01
  7    7    7      I    53  --   3.40292595E+02  5.10016037E+01 -4.86351415E-01  7.12924859E+00
  8    8    8      I    53  --   3.01236110E+02  5.14580616E+01 -7.42014137E-01  7.20627600E+00
  9    9    9      I    53  --   3.18262331E+02  5.11828131E+01 -8.33922683E-01  7.18709622E+00
  10   10   10     I    53  --   2.89321377E+02  5.13388287E+01 -8.54095626E-01  7.16621794E+00
  11   11   11     I    53  --   2.95140251E+02  5.14660734E+01 -8.55106685E-01  7.15634398E+00
  12   12   12     I    53  --   3.42118745E+02  5.34202388E+01 -4.88174856E-01  7.09653231E+00
  13   13   13     I    53  --   3.52865352E+02  5.13799231E+01 -5.03375322E-01  7.12076562E+00
  14   14   14     I    53  --   3.37259449E+02  5.14425037E+01 -4.43850448E-01  7.09868292E+00
  15   15   15     I    53  --   3.41452873E+02  5.20629956E+01 -2.80257495E-01  7.14816296E+00
  16   16   16     I    53  --   2.97958057E+02  5.58382462E+01 -8.05881394E-01  7.16908136E+00
  17   17   17     I    53  --   2.84039655E+02  5.09846825E+01 -5.68495084E-01  7.08467786E+00
  18   18   18     I    53  --   3.41651279E+02  5.28369546E+01 -6.36030577E-01  7.08797736E+00
  19   19   19     I    53  --   2.90565125E+02  5.09674912E+01 -7.12860164E-01  7.12317678E+00
  20   20   20     I    53  --   3.21611560E+02  5.14747380E+01 -4.82171662E-01  7.12642591E+00
  21   21   21     I    53  --   3.04634304E+02  5.12352631E+01 -6.95834375E-01  7.20000953E+00
  22   22   22     I    53  --   3.00936806E+02  5.16032515E+01 -8.51965700E-01  7.18832065E+00
  23   23   23     I    53  --   2.97275867E+02  5.12159206E+01 -8.40732522E-01  7.16806986E+00
  24   24   24     I    53  --   2.95391518E+02  5.12551252E+01 -8.69191310E-01  7.15947701E+00
  25   25   25     I    53  --   3.30907307E+02  6.24655714E+01 -4.39959243E-01  7.08227352E+00
  26   26   26     I    53  --   3.62884610E+02  5.09183503E+01 -4.74628263E-01  7.11799653E+00
  27   27   27     I    53  --   3.25733683E+02  5.20994633E+01 -4.42664042E-01  7.08999804E+00
  28   28   28     I    53  --   3.33202886E+02  5.17984662E+01 -2.64678720E-01  7.14587881E+00
  29   29   29     I    53  --   2.99706595E+02  5.13928673E+01 -8.23774233E-01  7.16317619E+00
  30   30   30     I    53  --   2.87690114E+02  5.14671781E+01 -5.57121402E-01  7.07749054E+00
  31   31   31     I    53  --   3.58370394E+02  5.18381660E+01 -4.53206200E-01  7.11706864E+00
  32   32   32     I    53  --   2.96734326E+02  5.17747436E+01 -7.16225414E-01  7.10997484E+00
  33   33   33     I    53  --   3.29897291E+02  5.11091276E+01 -4.86470433E-01  7.12490708E+00
  34   34   34     I    53  --   2.87030242E+02  5.23575551E+01 -8.49421202E-01  7.19202251E+00
  35   35   35     I    53  --   3.40329515E+02  5.19110207E+01 -7.13374926E-01  7.20776395E+00
  36   36   36     I    53  --   2.84841439E+02  5.15308129E+01 -8.58756904E-01  7.16569335E+00
  37   37   37     I    53  --   2.91340651E+02  5.24874722E+01 -8.63483338E-01  7.15757961E+00
  38   38   38     I    53  --   3.41588425E+02  5.18457553E+01 -4.94058758E-01  7.10193523E+00
  39   39   39     I    53  --   3.54918535E+02  7.32670160E+01 -4.81294916E-01  7.12475174E+00
  40   40   40     I    53  --   3.24338958E+02  5.41691078E+01 -4.48749712E-01  7.10852082E+00
  41   41   41     I    53  --   3.59723791E+02  5.12073321E+01 -2.29595409E-01  7.13621901E+00
  42   42   42     I    53  --   2.96542469E+02  5.10481168E+01 -7.86178590E-01  7.17474605E+00
  43   43   43     I    53  --   3.00032692E+02  5.83727948E+01 -5.61010240E-01  7.09195905E+00
  44   44   44     I    53  --   3.39381947E+02  5.13156625E+01 -5.03354217E-01  7.10835707E+00
  45   45   45     I    53  --   2.80784968E+02  5.10262642E+01 -7.34187722E-01  7.11538478E+00
  46   46   46     Ho   67  --   2.47747129E+02  6.18418058E+01  1.81323869E+00  8.59159208E+00
  47   47   47     Ho   67  --   2.47500044E+02  6.31640845E+01  1.81584974E+00  8.58973948E+00
  48   48   48     Ho   67  --   2.54586990E+02  6.30671719E+01  1.83794277E+00  8.58426296E+00
  49   49   49     Ra   88  --   4.42813669E+02  8.06858578E+01  2.35584762E+00  9.63582146E+00
  50   50   50     Ra   88  --   4.33524038E+02  9.91709149E+01  2.35304465E+00  9.64835359E+00
  51   51   51     Ra   88  --   4.36944600E+02  8.32460639E+01  2.34833493E+00  9.64277738E+00
  52   52   52     Ra   88  --   4.24340533E+02  8.13185885E+01  2.39954246E+00  9.66102033E+00
  53   53   53     Ra   88  --   4.52327738E+02  8.80934661E+01  2.34586938E+00  9.64384233E+00
  54   54   54     Ra   88  --   4.29515327E+02  9.19715469E+01  2.37799032E+00  9.64522480E+00
------------------------------------------------------------------------------------------------
  Sum                            1.71978810E+04  3.05615321E+03  3.68044617E-09  4.38000000E+02
```

critic2 took 48.5 s, reading the grids included, with 16 threads (AMD EPYC).

| Element | Valence | Mean N | Hirshfeld charge (e) | Bader charge (e) |
| --- | --- | --- | --- | --- |
| Ra | 10 | 9.646 | +0.354 | +1.572 |
| Ho | 9 | 8.589 | +0.411 | +1.817 |
| In | 13 | 12.671 | +0.329 | +1.137 |
| I | 7 | 7.137 | -0.137 | -0.557 |

The nominal charges are oxidation states that were assumed with the composition, and not calculated, so they need not be this structure's. Against them the mean Bader charges are Ra +1.57 for +2 (79%), Ho +1.82 for +3 (61%), In +1.14 for +3 (38%) and I -0.56 for -1 (56%).

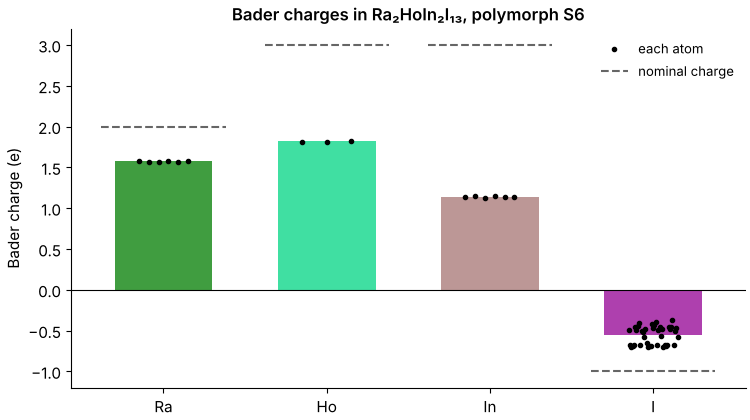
The Bader charge of each atom (dots) and each element's mean (bars), with the assumed nominal charges (dashed).

Neighbours are pairs with no third atom in the sphere that they span, and within 1.2 times either atom's nearest distance, with each distance scaled by the two covalent radii. A contact with under a fifth of the density of the densest one between the same elements is left out, as is one whose line dips twice. Along each pair's straight line the density of all electrons was interpolated, and its least value found. That lies close to the bond critical point of an unbent bond. It is low where closed shells touch, and higher where electrons are shared. Its place divides the distance into two radii.

| Pair | Distance (Å) | In the cell | Least density (e/Å³) | First radius (Å) | Second radius (Å) |
| --- | --- | --- | --- | --- | --- |
| In6–I35 | 2.667 | 1 | 0.452 | 1.23 | 1.44 |
| In4–I22 | 2.688 | 1 | 0.438 | 1.24 | 1.45 |
| In2–I9 | 2.692 | 1 | 0.434 | 1.24 | 1.45 |
| In3–I21 | 2.703 | 1 | 0.425 | 1.24 | 1.46 |
| In3–I19 | 2.703 | 1 | 0.426 | 1.24 | 1.46 |
| In1–I8 | 2.722 | 1 | 0.412 | 1.25 | 1.47 |
| In5–I25 | 2.723 | 1 | 0.412 | 1.25 | 1.47 |
| In5–I34 | 2.724 | 1 | 0.409 | 1.25 | 1.47 |
| In1–I6 | 2.734 | 1 | 0.403 | 1.26 | 1.48 |
| In5–I32 | 2.738 | 1 | 0.400 | 1.26 | 1.48 |
| In1–I38 | 2.741 | 1 | 0.398 | 1.26 | 1.48 |
| In2–I27 | 2.749 | 1 | 0.392 | 1.26 | 1.48 |
| In2–I20 | 2.750 | 1 | 0.393 | 1.27 | 1.49 |
| In4–I33 | 2.751 | 1 | 0.391 | 1.27 | 1.49 |
| In6–I14 | 2.753 | 1 | 0.390 | 1.27 | 1.49 |
| In6–I7 | 2.756 | 1 | 0.387 | 1.27 | 1.49 |
| In4–I1 | 2.758 | 1 | 0.386 | 1.27 | 1.49 |
| In3–I24 | 2.759 | 1 | 0.380 | 1.24 | 1.52 |
| In3–I12 | 2.779 | 1 | 0.371 | 1.25 | 1.53 |
| In1–I11 | 2.780 | 1 | 0.365 | 1.25 | 1.53 |
| In5–I37 | 2.789 | 1 | 0.360 | 1.26 | 1.53 |
| In6–I26 | 2.823 | 1 | 0.339 | 1.27 | 1.55 |
| In2–I39 | 2.828 | 1 | 0.336 | 1.27 | 1.56 |
| In4–I13 | 2.828 | 1 | 0.337 | 1.27 | 1.56 |
| Ho2–I15 | 2.913 | 1 | 0.318 | 1.34 | 1.57 |
| Ho3–I36 | 2.933 | 1 | 0.304 | 1.35 | 1.58 |
| Ho1–I10 | 2.941 | 1 | 0.301 | 1.35 | 1.59 |
| Ho1–I2 | 2.949 | 1 | 0.297 | 1.36 | 1.59 |
| Ho2–I23 | 2.949 | 1 | 0.297 | 1.36 | 1.59 |
| Ho3–I29 | 2.954 | 1 | 0.294 | 1.36 | 1.60 |
| Ho1–I5 | 2.977 | 1 | 0.280 | 1.37 | 1.61 |
| Ho3–I31 | 2.979 | 1 | 0.277 | 1.37 | 1.61 |
| Ho1–I3 | 2.992 | 1 | 0.275 | 1.38 | 1.62 |
| Ho1–I4 | 2.999 | 1 | 0.268 | 1.38 | 1.62 |
| Ho3–I30 | 2.999 | 1 | 0.269 | 1.38 | 1.62 |
| Ho2–I17 | 3.001 | 1 | 0.269 | 1.38 | 1.62 |
| Ho2–I18 | 3.005 | 1 | 0.265 | 1.38 | 1.62 |
| Ho2–I16 | 3.018 | 1 | 0.261 | 1.39 | 1.63 |
| Ho3–I28 | 3.029 | 1 | 0.256 | 1.39 | 1.64 |
| Ho3–I37 | 3.095 | 1 | 0.218 | 1.39 | 1.70 |
| Ho1–I11 | 3.097 | 1 | 0.216 | 1.39 | 1.70 |
| Ho2–I24 | 3.108 | 1 | 0.212 | 1.40 | 1.71 |
| Ra5–I29 | 3.521 | 1 | 0.131 | 1.69 | 1.83 |
| Ra5–I5 | 3.582 | 1 | 0.117 | 1.72 | 1.86 |
| Ra3–I16 | 3.601 | 1 | 0.110 | 1.73 | 1.87 |
| Ra5–I39 | 3.603 | 1 | 0.111 | 1.73 | 1.87 |
| Ra1–I18 | 3.607 | 1 | 0.111 | 1.73 | 1.88 |
| Ra2–I2 | 3.611 | 1 | 0.111 | 1.73 | 1.88 |
| Ra6–I30 | 3.622 | 1 | 0.109 | 1.74 | 1.88 |
| Ra3–I31 | 3.650 | 1 | 0.101 | 1.75 | 1.90 |
| Ra1–I6 | 3.656 | 1 | 0.102 | 1.75 | 1.90 |
| Ra2–I7 | 3.659 | 1 | 0.103 | 1.76 | 1.90 |
| Ra2–I18 | 3.660 | 1 | 0.100 | 1.76 | 1.90 |
| Ra1–I4 | 3.662 | 1 | 0.102 | 1.76 | 1.90 |
| Ra5–I27 | 3.665 | 1 | 0.102 | 1.76 | 1.91 |
| Ra6–I28 | 3.665 | 1 | 0.098 | 1.76 | 1.91 |
| Ra2–I21 | 3.671 | 1 | 0.100 | 1.76 | 1.91 |
| Ra6–I8 | 3.682 | 1 | 0.098 | 1.77 | 1.91 |
| Ra3–I17 | 3.684 | 1 | 0.098 | 1.77 | 1.92 |
| Ra3–I14 | 3.685 | 1 | 0.098 | 1.77 | 1.92 |
| Ra3–I19 | 3.687 | 1 | 0.098 | 1.77 | 1.92 |
| Ra1–I1 | 3.690 | 1 | 0.098 | 1.77 | 1.92 |
| Ra6–I38 | 3.693 | 1 | 0.096 | 1.77 | 1.92 |
| Ra6–I36 | 3.695 | 1 | 0.096 | 1.77 | 1.92 |
| Ra4–I31 | 3.700 | 1 | 0.093 | 1.78 | 1.92 |
| Ra2–I4 | 3.705 | 1 | 0.093 | 1.78 | 1.93 |
| Ra5–I32 | 3.708 | 1 | 0.092 | 1.78 | 1.93 |
| Ra1–I13 | 3.715 | 1 | 0.092 | 1.78 | 1.93 |
| Ra2–I26 | 3.715 | 1 | 0.092 | 1.78 | 1.93 |
| Ra3–I26 | 3.725 | 1 | 0.090 | 1.79 | 1.94 |
| Ra5–I30 | 3.732 | 1 | 0.089 | 1.79 | 1.94 |
| Ra4–I34 | 3.736 | 1 | 0.089 | 1.79 | 1.94 |
| Ra4–I20 | 3.744 | 1 | 0.088 | 1.80 | 1.95 |
| Ra1–I3 | 3.749 | 1 | 0.085 | 1.80 | 1.95 |
| Ra4–I23 | 3.751 | 1 | 0.086 | 1.80 | 1.95 |
| Ra4–I25 | 3.753 | 1 | 0.086 | 1.76 | 1.99 |
| Ra4–I39 | 3.753 | 1 | 0.083 | 1.80 | 1.95 |
| Ra6–I5 | 3.778 | 1 | 0.080 | 1.81 | 1.96 |
| Ra4–I15 | 3.784 | 1 | 0.081 | 1.82 | 1.97 |
| Ra6–I13 | 3.787 | 1 | 0.080 | 1.82 | 1.97 |
| Ra2–I10 | 3.789 | 1 | 0.081 | 1.82 | 1.97 |
| Ra3–I12 | 3.793 | 1 | 0.080 | 1.82 | 1.97 |
| Ra4–I17 | 3.798 | 1 | 0.079 | 1.82 | 1.97 |
| Ra6–I33 | 3.813 | 1 | 0.078 | 1.79 | 2.02 |
| Ra4–I28 | 3.851 | 1 | 0.069 | 1.85 | 2.00 |
| Ra3–I23 | 3.860 | 1 | 0.072 | 1.81 | 2.05 |
| Ra2–I12 | 3.875 | 1 | 0.068 | 1.82 | 2.05 |
| Ra1–I16 | 3.883 | 1 | 0.064 | 1.86 | 2.02 |
| Ra1–I10 | 3.909 | 1 | 0.066 | 1.84 | 2.07 |
| Ra5–I3 | 3.927 | 1 | 0.060 | 1.88 | 2.04 |
| Ra2–Ho1 | 4.479 | 1 | 0.037 | 2.15 | 2.33 |
| Ra3–Ho2 | 4.488 | 1 | 0.036 | 2.15 | 2.33 |
| Ra6–Ho3 | 4.517 | 1 | 0.038 | 2.12 | 2.39 |
| Ra4–Ho2 | 4.566 | 1 | 0.034 | 2.15 | 2.42 |
| Ra1–Ho1 | 4.600 | 1 | 0.034 | 2.16 | 2.44 |

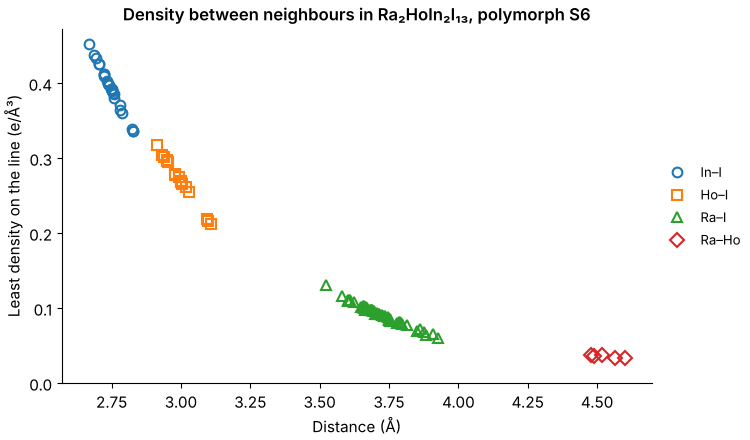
The least electron density on the straight line between each pair of neighbours, against their distance.

This is the density in e/Å³ along the densest contact of each pair of elements, against the share of the way from the first atom to the second.

| Share | In–I, 2.67 Å | Ho–I, 2.91 Å | Ra–I, 3.52 Å | Ra–Ho, 4.52 Å |
| --- | --- | --- | --- | --- |
| 0.15 | 20.6 | 18.7 | 11.5 | 3.85 |
| 0.20 | 9.94 | 6.3 | 3.28 | 1.33 |
| 0.25 | 3.91 | 2.9 | 1.45 | 0.555 |
| 0.30 | 1.59 | 1.35 | 0.743 | 0.222 |
| 0.35 | 0.788 | 0.658 | 0.38 | 0.0919 |
| 0.40 | 0.522 | 0.392 | 0.206 | 0.0491 |
| 0.45 | 0.454 | 0.319 | 0.139 | 0.0383 |
| 0.50 | 0.47 | 0.34 | 0.135 | 0.0386 |
| 0.55 | 0.54 | 0.418 | 0.174 | 0.0428 |
| 0.60 | 0.668 | 0.551 | 0.257 | 0.0494 |
| 0.65 | 0.887 | 0.754 | 0.398 | 0.0624 |
| 0.70 | 1.38 | 1.1 | 0.626 | 0.106 |
| 0.75 | 3.01 | 2.06 | 1.04 | 0.293 |
| 0.80 | 9 | 5.9 | 2.36 | 1.05 |
| 0.85 | 26 | 20.1 | 9.41 | 3.71 |

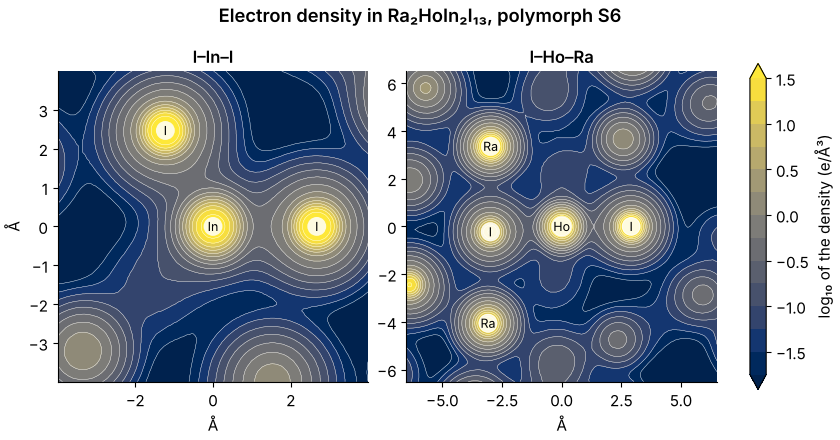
The density of all electrons in planes through I–In–I and I–Ho–Ra, with contours a quarter of a decade apart. Atoms within 0.35 Å of a plane are labelled.

The electron localisation function, ELF, is near 1 where electrons pair, 0.5 in a uniform gas, and near 0 between closed shells. It was found from the smooth valence orbitals on a grid of 70×70×126 points, so it is only qualitative near a nucleus, and means nothing inside the cores. These are its values along the same lines.

| Share | In–I | Ho–I | Ra–I | Ra–Ho |
| --- | --- | --- | --- | --- |
| 0.25 | 0.15 | 0.37 | 0.89 | 0.82 |
| 0.30 | 0.23 | 0.38 | 0.83 | 0.55 |
| 0.35 | 0.23 | 0.31 | 0.65 | 0.13 |
| 0.40 | 0.25 | 0.26 | 0.30 | 0.03 |
| 0.45 | 0.40 | 0.33 | 0.12 | 0.03 |
| 0.50 | 0.62 | 0.56 | 0.19 | 0.04 |
| 0.55 | 0.75 | 0.77 | 0.50 | 0.05 |
| 0.60 | 0.79 | 0.84 | 0.76 | 0.04 |
| 0.65 | 0.78 | 0.86 | 0.85 | 0.03 |
| 0.70 | 0.75 | 0.85 | 0.88 | 0.04 |
| 0.75 | 0.69 | 0.82 | 0.87 | 0.14 |

| Pair | Mean ELF where the density is least |
| --- | --- |
| In–I | 0.42 |
| Ho–I | 0.33 |
| Ra–I | 0.09 |
| Ra–Ho | 0.03 |

Its maxima above 0.6 that lie over 0.45 Å from every nucleus mark bonding pairs, lone pairs, or the closed outer shell of an anion or a cation. One this close to a heavy atom can lie inside its core. In a void with almost no density the function is unreliable. Those over 0.5 Å beyond the nearest atom's covalent radius aren't listed. This is the highest beside each site.

| Nearest site | ELF | Fractional position | Distance (Å) | Next nearest | Its distance (Å) |
| --- | --- | --- | --- | --- | --- |
| I24 | 0.92 | 0.957 0.286 0.532 | 0.95 | In3 | 3.08 |
| I11 | 0.92 | 0.529 0.843 0.238 | 1.00 | In1 | 3.11 |
| I19 | 0.92 | 0.757 0.271 0.746 | 0.94 | In3 | 3.06 |
| I34 | 0.92 | 0.386 0.014 0.032 | 1.00 | In5 | 3.10 |
| I21 | 0.92 | 0.043 0.671 0.667 | 0.96 | In3 | 3.14 |
| I26 | 0.92 | 0.800 0.743 0.754 | 1.02 | In6 | 3.27 |
| I32 | 0.92 | 0.086 0.600 0.040 | 0.94 | In5 | 3.04 |
| I8 | 0.92 | 0.714 0.329 0.333 | 0.95 | In1 | 3.17 |
| I20 | 0.92 | 0.986 0.414 0.944 | 0.97 | In2 | 3.13 |
| I13 | 0.92 | 0.457 0.400 0.405 | 0.97 | In4 | 3.18 |
| I6 | 0.92 | 0.429 0.929 0.397 | 0.94 | In1 | 3.00 |
| I14 | 0.92 | 0.314 0.743 0.738 | 1.00 | In6 | 3.19 |
| I27 | 0.92 | 0.686 0.114 0.103 | 0.94 | In2 | 3.11 |
| I22 | 0.92 | 0.243 0.657 0.524 | 1.03 | In4 | 3.06 |
| I12 | 0.92 | 0.643 0.400 0.516 | 1.04 | In3 | 3.21 |
| I37 | 0.92 | 0.271 0.571 0.881 | 0.99 | In5 | 3.06 |
| I35 | 0.92 | 0.700 0.986 0.849 | 0.95 | In6 | 2.98 |
| I39 | 0.92 | 0.143 0.071 0.079 | 0.95 | I38 | 3.15 |
| I1 | 0.92 | 0.986 0.443 0.421 | 1.02 | In4 | 3.15 |
| I9 | 0.92 | 0.957 0.343 0.198 | 1.00 | In2 | 3.07 |
| I7 | 0.92 | 0.529 0.971 0.579 | 1.00 | In6 | 3.06 |
| I33 | 0.92 | 0.314 0.743 0.270 | 1.00 | In4 | 3.22 |
| I38 | 0.92 | 0.357 0.086 0.159 | 1.00 | In1 | 3.09 |
| I25 | 0.92 | 0.114 0.829 0.817 | 0.97 | In5 | 3.09 |
| Ra5 | 0.91 | 0.829 0.729 0.079 | 0.88 | I29 | 3.20 |
| Ra3 | 0.91 | 0.500 0.500 0.738 | 0.85 | I31 | 3.26 |
| Ra2 | 0.91 | 0.843 0.857 0.579 | 0.88 | I18 | 3.27 |
| Ra6 | 0.91 | 0.414 0.457 0.190 | 0.84 | I28 | 3.21 |
| Ra1 | 0.91 | 0.171 0.157 0.373 | 0.87 | I13 | 3.14 |
| Ra4 | 0.91 | 0.243 0.129 0.873 | 0.86 | I23 | 3.19 |
| I31 | 0.91 | 0.571 0.300 0.873 | 0.98 | I19 | 3.41 |
| I18 | 0.91 | 0.186 0.929 0.579 | 0.99 | Ho2 | 3.49 |
| I30 | 0.91 | 0.457 0.771 0.087 | 1.02 | I34 | 3.55 |
| I4 | 0.91 | 0.757 0.100 0.421 | 1.00 | I8 | 3.63 |
| I3 | 0.91 | 0.957 0.071 0.230 | 0.95 | Ho1 | 3.47 |
| I5 | 0.91 | 0.871 0.586 0.246 | 1.01 | Ho1 | 3.49 |
| I23 | 0.91 | 0.386 0.057 0.714 | 0.97 | In6 | 3.24 |
| I28 | 0.90 | 0.257 0.414 0.048 | 0.93 | Ho3 | 3.47 |
| I29 | 0.90 | 0.786 0.643 0.905 | 1.00 | Ho3 | 3.42 |
| I16 | 0.90 | 0.271 0.400 0.548 | 0.96 | I22 | 3.33 |
| I17 | 0.90 | 0.114 0.457 0.754 | 0.97 | I21 | 3.55 |
| I10 | 0.90 | 0.057 0.714 0.389 | 1.01 | In4 | 3.16 |
| I2 | 0.90 | 0.557 0.729 0.397 | 0.97 | Ho1 | 3.37 |
| I15 | 0.90 | 0.886 0.100 0.746 | 0.98 | Ho2 | 3.42 |
| I36 | 0.90 | 0.771 0.500 0.079 | 1.02 | Ho3 | 3.34 |

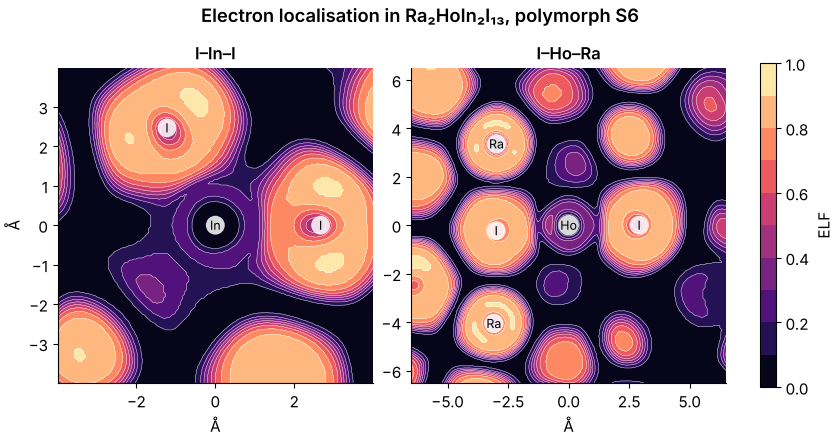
The electron localisation function of the valence electrons in planes through I–In–I and I–Ho–Ra. Atoms within 0.35 Å of a plane are labelled, and values inside their cores mean nothing. Any specks or ragged edges where the density is low are numerical noise.

VASP averages an electron's electrostatic energy in the smooth density over a small sphere round each nucleus. Between atoms of one element, a lower energy tends to bind the core electrons more tightly. It isn't a core level, which also feels exchange and correlation, and the true shape of the atom's own shells inside its sphere. So calculated core levels can split by more or less. These are VASP's values in eV, with the atoms in order of atomic number.

```
 average (electrostatic) potential at core
       1 -82.7986       2 -82.5215       3 -82.8781       4 -82.5750       5 -82.6470
       6 -82.5929       7 -98.5309       8 -98.0742       9 -98.2411      10 -98.4778
      11 -98.4313      12 -98.8041      13 -98.6615      14 -98.7044      15 -98.2537
      16 -98.2690      17 -98.9099      18 -98.9238      19 -98.7306      20 -98.5466
      21 -98.0537      22 -98.2966      23 -98.4129      24 -98.4813      25 -98.8412
      26 -98.5167      27 -98.8078      28 -98.2864      29 -98.3173      30 -99.0225
      31 -98.4926      32 -98.7998      33 -98.4674      34 -98.1543      35 -97.9774
      36 -98.3948      37 -98.4418      38 -98.6769      39 -98.5602      40 -98.5389
      41 -98.2443      42 -98.1617      43 -98.8059      44 -98.6748      45 -98.6834
      46 -39.7921      47 -39.8306      48 -39.7581      49 -65.2188      50 -65.1353
      51 -65.1827      52 -65.0399      53 -65.0194      54 -65.1046
```

| Site | Energy at the core (eV) | Below the element's mean (eV) | Madelung potential of the Bader charges (V) | Of the nominal charges (V) |
| --- | --- | --- | --- | --- |
| Ra1 | -65.219 | +0.10 | -8.24 | -10.98 |
| Ra2 | -65.135 | +0.02 | -7.93 | -10.64 |
| Ra3 | -65.183 | +0.07 | -7.96 | -10.65 |
| Ra4 | -65.040 | -0.08 | -8.34 | -11.28 |
| Ra5 | -65.019 | -0.10 | -8.34 | -11.24 |
| Ra6 | -65.105 | -0.01 | -8.38 | -11.26 |
| Ho1 | -39.792 | 0.00 | -10.89 | -17.83 |
| Ho2 | -39.831 | +0.04 | -10.76 | -17.70 |
| Ho3 | -39.758 | -0.04 | -11.25 | -18.39 |
| In1 | -82.799 | +0.13 | -7.85 | -19.05 |
| In2 | -82.522 | -0.15 | -8.63 | -20.19 |
| In3 | -82.878 | +0.21 | -7.33 | -18.44 |
| In4 | -82.575 | -0.09 | -8.59 | -20.06 |
| In5 | -82.647 | -0.02 | -8.10 | -19.43 |
| In6 | -82.593 | -0.08 | -8.19 | -19.64 |
| I1 | -98.531 | +0.03 | +3.08 | +7.20 |
| I2 | -98.074 | -0.43 | +5.46 | +8.19 |
| I3 | -98.241 | -0.26 | +5.96 | +8.56 |
| I4 | -98.478 | -0.03 | +6.16 | +8.84 |
| I5 | -98.431 | -0.07 | +5.64 | +7.67 |
| I6 | -98.804 | +0.30 | +3.29 | +7.93 |
| I7 | -98.662 | +0.16 | +3.53 | +7.95 |
| I8 | -98.704 | +0.20 | +2.86 | +7.34 |
| I9 | -98.254 | -0.25 | +1.72 | +6.00 |
| I10 | -98.269 | -0.24 | +5.68 | +8.42 |
| I11 | -98.910 | +0.41 | +4.67 | +10.05 |
| I12 | -98.924 | +0.42 | +4.43 | +8.96 |
| I13 | -98.731 | +0.23 | +4.89 | +9.38 |
| I14 | -98.547 | +0.04 | +3.08 | +7.04 |
| I15 | -98.054 | -0.45 | +5.19 | +7.81 |
| I16 | -98.297 | -0.21 | +6.10 | +8.69 |
| I17 | -98.413 | -0.09 | +6.05 | +8.69 |
| I18 | -98.481 | -0.02 | +5.79 | +7.71 |
| I19 | -98.841 | +0.34 | +3.08 | +7.83 |
| I20 | -98.517 | +0.01 | +2.92 | +7.15 |
| I21 | -98.808 | +0.30 | +3.01 | +7.52 |
| I22 | -98.286 | -0.22 | +1.64 | +5.88 |
| I23 | -98.317 | -0.19 | +5.85 | +8.56 |
| I24 | -99.022 | +0.52 | +4.88 | +10.45 |
| I25 | -98.493 | -0.01 | +3.04 | +7.45 |
| I26 | -98.800 | +0.30 | +5.11 | +9.62 |
| I27 | -98.467 | -0.04 | +3.05 | +7.22 |
| I28 | -98.154 | -0.35 | +5.80 | +8.25 |
| I29 | -97.977 | -0.53 | +5.10 | +7.43 |
| I30 | -98.395 | -0.11 | +6.04 | +8.65 |
| I31 | -98.442 | -0.06 | +5.65 | +7.52 |
| I32 | -98.677 | +0.17 | +3.16 | +7.70 |
| I33 | -98.560 | +0.06 | +3.04 | +7.35 |
| I34 | -98.539 | +0.03 | +2.77 | +6.93 |
| I35 | -98.244 | -0.26 | +1.54 | +6.04 |
| I36 | -98.162 | -0.34 | +5.38 | +8.07 |
| I37 | -98.806 | +0.30 | +4.63 | +10.07 |
| I38 | -98.675 | +0.17 | +3.45 | +7.95 |
| I39 | -98.683 | +0.18 | +4.85 | +9.14 |

The Madelung potentials are Ewald sums over point charges at the other nuclei. A higher one binds electrons more tightly, but it leaves out the atom's own charge and the shapes of its neighbours, so it need not follow small shifts. Their energy, E = ½ Σ qV, is -2.70 eV per atom with the Bader charges and -8.87 with the nominal ones.

## Inelastic neutron scattering of polymorph S6

The potential here is PET-MAD (pet-mad-s v1.6.0), an open one that learned r²SCAN and covers these elements. It has no spin–orbit coupling, and no bar covers that. Ra is given a mass of 226.03, and the heat and damage of radioactive decay are left out.

A neutron that creates a phonon loses that phonon's energy, so the scattering at each momentum transfer Q maps the spectrum. For one mode of angular frequency ω and eigenvector e, the strength is |Σ b·exp(−Q·U·Q/2)·(Q·e)/√m|²·(n + 1)·ħ/(2ω). Σ runs over the primitive cell's N atoms, b is the natural element's coherent scattering length in pymatgen's table, U the atom's mean square displacement, m its mass and n the mode's occupation. The dynamical matrix is taken at Q with the atoms' positions in its phases, so e already holds the phase factor through which the atoms interfere. S(Q, E) is the sum of the strengths in an energy bin, averaged over the directions of Q, and divided by N and by the bin's width. Modes under 0.1 THz are left out.

### Polymorph S6

The phonons are PET-MAD's, from a supercell of 162 atoms. In each of 40 shells of Q, 0.25 1/Å thick, 100 vectors were drawn at random. The table gives S(Q, E) in thousandths of fm² per meV and atom, averaged over ranges of Q in 1/Å. Empty rows are skipped. Below the optical modes the scattering comes from few of the vectors, and is the least sure. Warming fills the low modes, but its thermal factor also weakens every one-phonon line, so the warm spectrum can lie under the cold one at high energies.

| Energy (meV) | 20 K, Q 0 to 2 | 20 K, Q 2 to 4 | 20 K, Q 4 to 6 | 20 K, Q 6 to 8 | 20 K, Q 8 to 10 | 300 K, Q 2 to 10 |
| --- | --- | --- | --- | --- | --- | --- |
| 0.0 to 0.7 | 7.1 | 57.4 | 152.9 | 243.8 | 421.4 | 454.3 |
| 0.7 to 1.4 | 27.0 | 185.9 | 524.3 | 850.1 | 1207.7 | 1294.0 |
| 1.4 to 2.1 | 35.9 | 261.1 | 663.9 | 1125.6 | 1525.1 | 1332.7 |
| 2.1 to 2.7 | 30.1 | 215.5 | 523.4 | 892.6 | 1238.1 | 888.5 |
| 2.7 to 3.4 | 22.4 | 165.9 | 420.4 | 722.8 | 1003.9 | 631.8 |
| 3.4 to 4.1 | 18.9 | 137.9 | 340.7 | 590.1 | 840.2 | 477.0 |
| 4.1 to 4.8 | 13.9 | 106.3 | 273.5 | 472.7 | 678.3 | 347.0 |
| 4.8 to 5.5 | 12.4 | 93.4 | 247.3 | 418.5 | 609.5 | 288.6 |
| 5.5 to 6.2 | 11.7 | 91.3 | 237.1 | 410.2 | 598.0 | 265.0 |
| 6.2 to 6.8 | 8.7 | 72.5 | 181.7 | 318.6 | 453.5 | 186.8 |
| 6.8 to 7.5 | 8.1 | 65.1 | 164.9 | 290.1 | 414.7 | 162.7 |
| 7.5 to 8.2 | 6.8 | 51.4 | 129.2 | 222.7 | 328.9 | 121.4 |
| 8.2 to 8.9 | 5.1 | 35.9 | 91.9 | 166.5 | 238.7 | 82.2 |
| 8.9 to 9.6 | 3.7 | 24.1 | 60.0 | 112.2 | 164.0 | 52.7 |
| 9.6 to 10.3 | 2.2 | 13.3 | 33.0 | 59.3 | 89.9 | 27.4 |
| 10.3 to 11.0 | 2.4 | 15.1 | 38.5 | 67.8 | 101.9 | 31.5 |
| 11.0 to 11.6 | 1.7 | 10.6 | 26.8 | 50.1 | 71.2 | 22.5 |
| 11.6 to 12.3 | 1.3 | 9.1 | 21.5 | 37.9 | 56.5 | 16.8 |
| 12.3 to 13.0 | 0.1 | 0.8 | 2.0 | 3.5 | 4.8 | 1.4 |
| 14.4 to 15.1 | 3.0 | 15.6 | 40.1 | 68.5 | 99.6 | 32.5 |
| 15.1 to 15.7 | 1.8 | 9.7 | 24.5 | 45.8 | 63.2 | 18.1 |
| 15.7 to 16.4 | 1.6 | 10.2 | 25.9 | 46.5 | 66.3 | 15.8 |
| 16.4 to 17.1 | 1.9 | 10.8 | 27.2 | 48.5 | 72.8 | 17.0 |
| 18.5 to 19.2 | 0.3 | 1.7 | 4.2 | 7.2 | 10.4 | 1.9 |
| 19.2 to 19.9 | 0.8 | 3.9 | 8.9 | 16.8 | 24.9 | 4.3 |
| 19.9 to 20.5 | 0.9 | 4.0 | 10.2 | 17.5 | 26.7 | 4.9 |
| 21.2 to 21.9 | 0.9 | 4.0 | 10.0 | 19.4 | 28.0 | 4.6 |
| 21.9 to 22.6 | 0.6 | 2.5 | 6.3 | 12.0 | 17.5 | 2.8 |
| 22.6 to 23.3 | 0.3 | 1.3 | 3.2 | 6.1 | 8.8 | 1.3 |
| 23.3 to 24.0 | 0.3 | 1.0 | 2.9 | 5.6 | 8.0 | 1.2 |
| 24.0 to 24.6 | 0.3 | 1.2 | 2.9 | 5.3 | 7.9 | 1.2 |
| 24.6 to 25.3 | 0.5 | 2.1 | 5.8 | 10.8 | 15.4 | 2.5 |
| 26.0 to 26.7 | 0.5 | 2.1 | 5.3 | 10.6 | 15.3 | 2.2 |

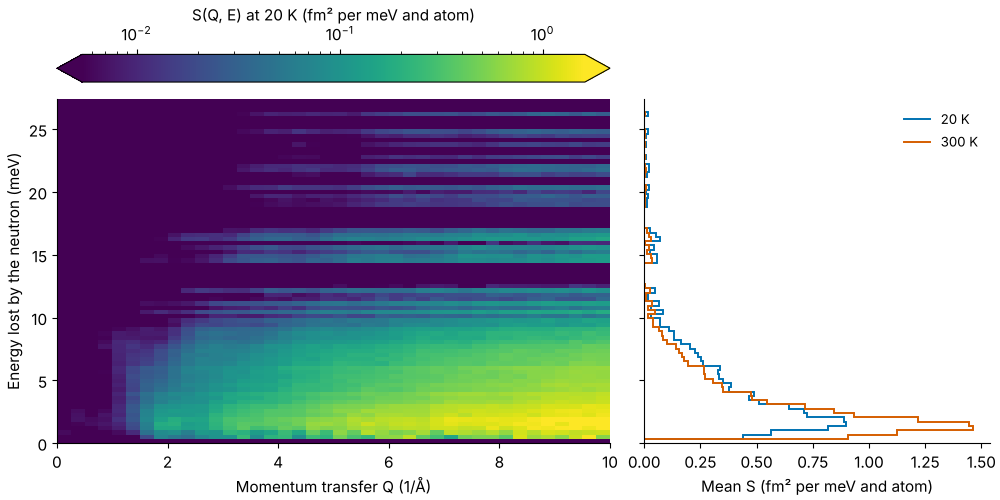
The coherent one-phonon scattering by a powder of S6 at 20 K (left, on a logarithmic scale), and its mean over Q from 2 to 10 1/Å at two temperatures (right). The speckle comes from sampling 100 vectors in each shell of Q.

These are the peaks of the mean spectrum at 20 K. A peak is a bin, 0.34 meV wide, that stands over three combined standard errors above the dip between it and any higher one. The search starts after the first bin that lies wholly above 0.1 THz, and at most the ten highest are listed.

| Energy (meV) | THz | S (fm² per meV and atom) | Standard error of S over ten batches of directions |
| --- | --- | --- | --- |
| 1.5 | 0.37 | 0.8994 | ±0.0184 |
| 10.4 | 2.52 | 0.0836 | ±0.0013 |
| 11.1 | 2.69 | 0.0640 | ±0.0008 |
| 12.2 | 2.94 | 0.0462 | ±0.0007 |
| 14.5 | 3.52 | 0.0564 | ±0.0014 |
| 15.6 | 3.77 | 0.0455 | ±0.0012 |
| 16.3 | 3.93 | 0.0694 | ±0.0008 |
| 20.4 | 4.92 | 0.0220 | ±0.0003 |
| 21.7 | 5.26 | 0.0206 | ±0.0003 |
| 24.8 | 6.00 | 0.0170 | ±0.0004 |

### Limits

As a test, six supercells were drawn from the harmonic phonons' own distribution of displacements, with zero-point motion. This is the rms force that the harmonic constants miss in them, as a share of the whole, at the first of 100, 300 and 600 K where it passes 40%. A large share need not shift an element's mean frequency much.

| T (K) | All atoms of S6 | In | I | Ho | Ra |
| --- | --- | --- | --- | --- | --- |
| 300 | 39% | 34% | 40% | 30% | 47% |
| 600 | 56% | 49% | 57% | 42% | 70% |

The bars cover the sampling alone. Incoherent scattering, absorption, scattering by several phonons and the modes' widths are left out, as is which Q and E an instrument can reach. For these phonons DFT's structure of S6 was relaxed afresh in PET-MAD, which changed it by 4.9% in volume and up to 0.90 Å in an atom's place. The phonons are those of the result, which can differ from the search's structure too. In S6 56% of the rms force at 600 K isn't harmonic, so its values at that temperature and above are rough. For Ra in S6 47% of the rms force isn't harmonic at 300 K, so that element's motion is rough from there. No separate long-range electric term is added to the phonons, so the splitting of longitudinal from transverse optical modes is missing at Γ and rough near it. Neutrons are strongly absorbed by natural In, and that absorption is left out.

## Local structure and the atoms' vibrations of polymorph S6

The potential here is PET-MAD (pet-mad-s v1.6.0), an open one that learned r²SCAN and covers these elements. It has no spin–orbit coupling, and no bar covers that. Ra is given a mass of 226.03, and the heat and damage of radioactive decay are left out.

Total scattering and X-ray absorption fine structure see distances between atoms, blurred by vibration. Neighbours tend to move together, so the blur is less than their separate motions would give. For two atoms joined by the unit vector d, the mean square relative displacement is σ² = d·U₁·d + d·U₂·d − 2⟨(d·u₁)(d·u₂)⟩, where U is an atom's own mean square displacement and the last term is summed over all the phonons with their phases.

### Polymorph S6

The phonons are PET-MAD's, from a supercell of 162 atoms and a mesh of 8×8×4 wave vectors. Distances are those of its static structure, with no thermal expansion.

#### Near contacts

Each row is a set of contacts that symmetry makes equal, in the first shell of its two elements. Two elements are listed if their shortest distance is within 1.25 times the larger of their nearest-neighbour distances. A shell ends at the widest gap in their distances that begins within 1.35 times the shortest. σ² is in Å². The last column is the share of the two atoms' separate motion at 300 K that their moving together removes.

| Pair | Length (Å) | In the primitive cell | σ² at 20 K | σ² at 100 K | σ² at 200 K | σ² at 300 K | σ² at 450 K | σ² at 600 K | Correlation |
| --- | --- | --- | --- | --- | --- | --- | --- | --- | --- |
| In–I | 2.667 | 1 | 0.0014 | 0.0016 | 0.0023 | 0.0032 | 0.0046 | 0.0061 | 96% |
| In–I | 2.668 | 1 | 0.0014 | 0.0016 | 0.0023 | 0.0032 | 0.0046 | 0.0060 | 96% |
| In–I | 2.697 | 1 | 0.0015 | 0.0018 | 0.0026 | 0.0037 | 0.0053 | 0.0070 | 96% |
| In–I | 2.715 | 1 | 0.0015 | 0.0018 | 0.0028 | 0.0039 | 0.0056 | 0.0074 | 94% |
| In–I | 2.717 | 1 | 0.0015 | 0.0018 | 0.0028 | 0.0039 | 0.0056 | 0.0074 | 94% |
| In–I | 2.729 | 1 | 0.0016 | 0.0019 | 0.0029 | 0.0041 | 0.0060 | 0.0079 | 95% |
| In–I | 2.730 | 1 | 0.0016 | 0.0019 | 0.0029 | 0.0041 | 0.0060 | 0.0079 | 94% |
| In–I | 2.731 | 1 | 0.0016 | 0.0020 | 0.0031 | 0.0043 | 0.0063 | 0.0084 | 95% |
| In–I | 2.737 | 1 | 0.0016 | 0.0020 | 0.0030 | 0.0043 | 0.0062 | 0.0082 | 94% |
| In–I | 2.742 | 1 | 0.0016 | 0.0020 | 0.0031 | 0.0044 | 0.0065 | 0.0085 | 95% |
| In–I | 2.747 | 1 | 0.0016 | 0.0021 | 0.0033 | 0.0046 | 0.0067 | 0.0089 | 93% |
| In–I | 2.748 | 1 | 0.0017 | 0.0021 | 0.0032 | 0.0046 | 0.0067 | 0.0088 | 94% |
| In–I | 2.750 | 1 | 0.0017 | 0.0021 | 0.0033 | 0.0046 | 0.0067 | 0.0089 | 94% |
| In–I | 2.755 | 1 | 0.0017 | 0.0021 | 0.0033 | 0.0047 | 0.0069 | 0.0091 | 94% |
| In–I | 2.756 | 1 | 0.0017 | 0.0021 | 0.0033 | 0.0047 | 0.0069 | 0.0091 | 94% |
| In–I | 2.758 | 1 | 0.0017 | 0.0021 | 0.0033 | 0.0047 | 0.0068 | 0.0090 | 93% |
| In–I | 2.761 | 1 | 0.0017 | 0.0022 | 0.0034 | 0.0049 | 0.0071 | 0.0094 | 94% |
| In–I | 2.765 | 1 | 0.0017 | 0.0022 | 0.0036 | 0.0051 | 0.0075 | 0.0099 | 94% |
| In–I | 2.792 | 1 | 0.0018 | 0.0024 | 0.0039 | 0.0056 | 0.0082 | 0.0109 | 94% |
| In–I | 2.794 | 1 | 0.0018 | 0.0024 | 0.0038 | 0.0055 | 0.0081 | 0.0107 | 92% |
| In–I | 2.800 | 1 | 0.0019 | 0.0025 | 0.0040 | 0.0057 | 0.0084 | 0.0111 | 92% |
| In–I | 2.802 | 1 | 0.0019 | 0.0026 | 0.0042 | 0.0060 | 0.0089 | 0.0117 | 94% |
| In–I | 2.815 | 1 | 0.0020 | 0.0027 | 0.0044 | 0.0064 | 0.0094 | 0.0125 | 92% |
| In–I | 2.838 | 1 | 0.0020 | 0.0028 | 0.0047 | 0.0067 | 0.0099 | 0.0131 | 92% |
| Ho–I | 2.982 | 1 | 0.0019 | 0.0029 | 0.0051 | 0.0074 | 0.0109 | 0.0145 | 90% |
| Ho–I | 2.995 | 1 | 0.0020 | 0.0031 | 0.0054 | 0.0079 | 0.0117 | 0.0155 | 86% |
| Ho–I | 3.021 | 1 | 0.0020 | 0.0032 | 0.0055 | 0.0080 | 0.0119 | 0.0158 | 86% |
| Ho–I | 3.030 | 1 | 0.0021 | 0.0034 | 0.0060 | 0.0088 | 0.0130 | 0.0172 | 87% |
| Ho–I | 3.030 | 1 | 0.0021 | 0.0033 | 0.0058 | 0.0084 | 0.0125 | 0.0166 | 85% |
| Ho–I | 3.049 | 1 | 0.0022 | 0.0036 | 0.0064 | 0.0093 | 0.0138 | 0.0184 | 85% |
| Ho–I | 3.055 | 1 | 0.0022 | 0.0037 | 0.0067 | 0.0098 | 0.0145 | 0.0193 | 86% |
| Ho–I | 3.057 | 1 | 0.0022 | 0.0035 | 0.0062 | 0.0091 | 0.0135 | 0.0180 | 84% |
| Ho–I | 3.060 | 1 | 0.0022 | 0.0036 | 0.0063 | 0.0093 | 0.0137 | 0.0183 | 84% |
| Ho–I | 3.062 | 1 | 0.0022 | 0.0037 | 0.0065 | 0.0096 | 0.0142 | 0.0188 | 84% |
| Ho–I | 3.076 | 1 | 0.0023 | 0.0039 | 0.0070 | 0.0103 | 0.0152 | 0.0203 | 85% |
| Ho–I | 3.077 | 1 | 0.0022 | 0.0037 | 0.0065 | 0.0096 | 0.0142 | 0.0189 | 81% |
| Ho–I | 3.083 | 1 | 0.0023 | 0.0038 | 0.0069 | 0.0101 | 0.0150 | 0.0199 | 80% |
| Ho–I | 3.093 | 1 | 0.0023 | 0.0040 | 0.0073 | 0.0107 | 0.0159 | 0.0211 | 80% |
| Ho–I | 3.096 | 1 | 0.0023 | 0.0040 | 0.0072 | 0.0106 | 0.0158 | 0.0210 | 83% |
| Ho–I | 3.128 | 1 | 0.0023 | 0.0040 | 0.0073 | 0.0107 | 0.0159 | 0.0211 | 84% |
| Ho–I | 3.142 | 1 | 0.0024 | 0.0043 | 0.0078 | 0.0115 | 0.0171 | 0.0227 | 83% |
| Ho–I | 3.158 | 1 | 0.0025 | 0.0044 | 0.0080 | 0.0117 | 0.0175 | 0.0232 | 82% |
| Ra–I | 3.421 | 1 | 0.0025 | 0.0048 | 0.0089 | 0.0132 | 0.0196 | 0.0261 | 82% |
| Ra–I | 3.486 | 1 | 0.0029 | 0.0064 | 0.0120 | 0.0178 | 0.0266 | 0.0354 | 79% |
| Ra–I | 3.521 | 1 | 0.0032 | 0.0073 | 0.0139 | 0.0206 | 0.0308 | 0.0410 | 77% |
| Ra–I | 3.554 | 1 | 0.0032 | 0.0075 | 0.0142 | 0.0211 | 0.0315 | 0.0420 | 76% |
| Ra–I | 3.577 | 1 | 0.0033 | 0.0080 | 0.0152 | 0.0226 | 0.0337 | 0.0449 | 73% |
| Ra–I | 3.581 | 1 | 0.0033 | 0.0076 | 0.0145 | 0.0215 | 0.0321 | 0.0428 | 76% |
| Ra–I | 3.589 | 1 | 0.0035 | 0.0085 | 0.0163 | 0.0242 | 0.0362 | 0.0482 | 68% |
| Ra–I | 3.597 | 1 | 0.0035 | 0.0088 | 0.0168 | 0.0250 | 0.0374 | 0.0498 | 69% |
| Ra–I | 3.605 | 1 | 0.0037 | 0.0094 | 0.0181 | 0.0270 | 0.0403 | 0.0537 | 71% |
| Ra–I | 3.613 | 1 | 0.0035 | 0.0087 | 0.0166 | 0.0247 | 0.0368 | 0.0491 | 71% |
| Ra–I | 3.616 | 1 | 0.0034 | 0.0083 | 0.0160 | 0.0237 | 0.0355 | 0.0472 | 80% |
| Ra–I | 3.618 | 1 | 0.0037 | 0.0096 | 0.0184 | 0.0274 | 0.0410 | 0.0546 | 65% |
| Ra–I | 3.622 | 1 | 0.0036 | 0.0092 | 0.0177 | 0.0264 | 0.0394 | 0.0525 | 71% |
| Ra–I | 3.624 | 1 | 0.0041 | 0.0114 | 0.0220 | 0.0328 | 0.0490 | 0.0653 | 62% |
| Ra–I | 3.630 | 1 | 0.0039 | 0.0105 | 0.0202 | 0.0301 | 0.0450 | 0.0599 | 75% |
| Ra–I | 3.634 | 1 | 0.0037 | 0.0093 | 0.0178 | 0.0265 | 0.0396 | 0.0527 | 64% |
| Ra–I | 3.638 | 1 | 0.0040 | 0.0109 | 0.0211 | 0.0314 | 0.0470 | 0.0625 | 67% |
| Ra–I | 3.644 | 1 | 0.0040 | 0.0107 | 0.0207 | 0.0308 | 0.0460 | 0.0613 | 69% |
| Ra–I | 3.652 | 1 | 0.0037 | 0.0097 | 0.0187 | 0.0278 | 0.0416 | 0.0554 | 60% |
| Ra–I | 3.682 | 1 | 0.0041 | 0.0113 | 0.0218 | 0.0325 | 0.0486 | 0.0647 | 73% |
| Ra–I | 3.695 | 1 | 0.0042 | 0.0117 | 0.0227 | 0.0338 | 0.0506 | 0.0674 | 73% |
| Ra–I | 3.701 | 1 | 0.0042 | 0.0114 | 0.0220 | 0.0328 | 0.0491 | 0.0654 | 70% |
| Ra–I | 3.703 | 1 | 0.0040 | 0.0107 | 0.0207 | 0.0308 | 0.0461 | 0.0614 | 59% |
| Ra–I | 3.705 | 1 | 0.0038 | 0.0100 | 0.0193 | 0.0288 | 0.0430 | 0.0573 | 54% |
| Ra–I | 3.711 | 1 | 0.0040 | 0.0109 | 0.0210 | 0.0313 | 0.0469 | 0.0624 | 51% |
| Ra–I | 3.719 | 1 | 0.0045 | 0.0129 | 0.0250 | 0.0374 | 0.0559 | 0.0745 | 64% |
| Ra–I | 3.721 | 1 | 0.0042 | 0.0117 | 0.0227 | 0.0339 | 0.0507 | 0.0675 | 66% |
| Ra–I | 3.730 | 1 | 0.0047 | 0.0137 | 0.0267 | 0.0398 | 0.0596 | 0.0794 | 65% |
| Ra–I | 3.764 | 1 | 0.0057 | 0.0184 | 0.0361 | 0.0539 | 0.0807 | 0.1076 | 44% |
| Ra–I | 3.770 | 1 | 0.0040 | 0.0107 | 0.0207 | 0.0308 | 0.0461 | 0.0614 | 58% |
| Ra–I | 3.773 | 1 | 0.0044 | 0.0124 | 0.0241 | 0.0360 | 0.0539 | 0.0718 | 59% |
| Ra–I | 3.778 | 1 | 0.0060 | 0.0201 | 0.0394 | 0.0589 | 0.0883 | 0.1176 | 39% |
| Ra–I | 3.781 | 1 | 0.0046 | 0.0133 | 0.0259 | 0.0386 | 0.0578 | 0.0770 | 52% |
| Ra–I | 3.783 | 1 | 0.0051 | 0.0160 | 0.0313 | 0.0467 | 0.0699 | 0.0931 | 40% |
| Ra–I | 3.791 | 1 | 0.0050 | 0.0151 | 0.0295 | 0.0440 | 0.0659 | 0.0878 | 51% |
| Ra–I | 3.815 | 1 | 0.0045 | 0.0131 | 0.0254 | 0.0378 | 0.0566 | 0.0754 | 62% |
| Ra–I | 3.819 | 1 | 0.0047 | 0.0141 | 0.0275 | 0.0411 | 0.0614 | 0.0819 | 45% |
| Ra–I | 3.836 | 1 | 0.0048 | 0.0141 | 0.0275 | 0.0410 | 0.0614 | 0.0818 | 55% |
| Ra–I | 3.841 | 1 | 0.0047 | 0.0139 | 0.0270 | 0.0402 | 0.0602 | 0.0802 | 55% |
| Ra–I | 3.842 | 1 | 0.0051 | 0.0159 | 0.0310 | 0.0463 | 0.0694 | 0.0924 | 54% |
| Ra–I | 3.849 | 1 | 0.0049 | 0.0149 | 0.0290 | 0.0433 | 0.0648 | 0.0863 | 43% |
| Ra–I | 3.858 | 1 | 0.0055 | 0.0175 | 0.0342 | 0.0510 | 0.0764 | 0.1018 | 55% |
| Ra–I | 3.897 | 1 | 0.0051 | 0.0161 | 0.0314 | 0.0469 | 0.0702 | 0.0936 | 39% |
| Ra–I | 3.909 | 1 | 0.0061 | 0.0204 | 0.0400 | 0.0598 | 0.0896 | 0.1193 | 35% |
| Ra–I | 3.922 | 1 | 0.0065 | 0.0227 | 0.0446 | 0.0667 | 0.0999 | 0.1332 | 32% |
| Ra–I | 3.979 | 1 | 0.0060 | 0.0201 | 0.0396 | 0.0591 | 0.0886 | 0.1180 | 37% |
| Ra–I | 3.989 | 1 | 0.0061 | 0.0207 | 0.0407 | 0.0609 | 0.0912 | 0.1215 | 30% |
| Ra–I | 4.120 | 1 | 0.0071 | 0.0256 | 0.0505 | 0.0756 | 0.1133 | 0.1509 | 42% |
| Ra–I | 4.120 | 1 | 0.0078 | 0.0287 | 0.0566 | 0.0848 | 0.1270 | 0.1693 | 27% |

Where a shell is narrow, a measurement sees its thermal σ² and the static variance of its lengths added together. By kind, and split at any gap of over 0.2 Å, these are:

| Pair | Contacts in the primitive cell | Mean length (Å) | Static variance (Å²) | Thermal σ² at 20 K (Å²) | At 300 K | Range of lengths (Å) | Range of σ² at 300 K |
| --- | --- | --- | --- | --- | --- | --- | --- |
| In–I | 24 | 2.751 | 0.0017 | 0.0017 | 0.0047 | 2.667 to 2.838 | 0.0032 to 0.0067 |
| Ho–I | 18 | 3.066 | 0.0021 | 0.0022 | 0.0096 | 2.982 to 3.158 | 0.0074 to 0.0117 |
| Ra–I | 49 | 3.731 | 0.0218 | 0.0044 | 0.0375 | 3.421 to 4.120 | 0.0132 to 0.0848 |

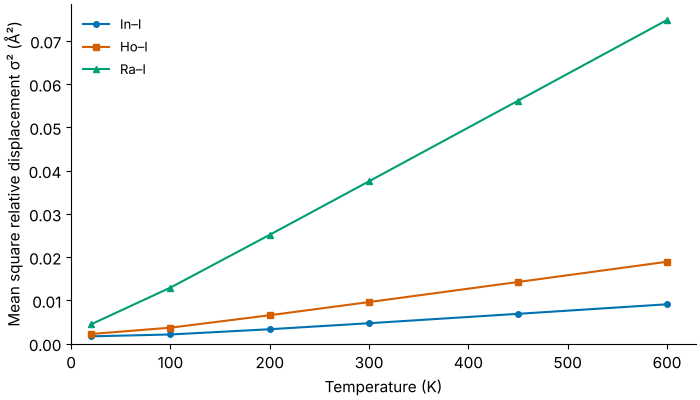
The mean σ² of each kind of near contact in S6. A stiff bond has a small value that rises slowly.

#### Pair distribution

Every pair within 13.5 Å adds a Gaussian of variance σ² at its distance. With ρᵢⱼ(r) the pairs of two elements per Å and per atom, each counted from both of its atoms, ρ the atoms per Å³ and w an element's weight, G(r) = Σ wᵢ·wⱼ·ρᵢⱼ(r)/(⟨w⟩²·r) − 4πr·ρ. Here ρ = 1/49.513. For X-rays w is taken as the atomic number, and for neutrons it is the natural element's scattering length in pymatgen's table. At 300 K, in 1/Å²:

| r (Å) | X-rays | neutrons |
| --- | --- | --- |
| 1.20 | −0.30 | −0.30 |
| 1.30 | −0.33 | −0.33 |
| 1.40 | −0.36 | −0.36 |
| 1.50 | −0.38 | −0.38 |
| 1.60 | −0.41 | −0.41 |
| 1.70 | −0.43 | −0.43 |
| 1.80 | −0.46 | −0.46 |
| 1.90 | −0.48 | −0.48 |
| 2.00 | −0.51 | −0.51 |
| 2.10 | −0.53 | −0.53 |
| 2.20 | −0.56 | −0.56 |
| 2.30 | −0.58 | −0.58 |
| 2.40 | −0.61 | −0.61 |
| 2.50 | −0.63 | −0.63 |
| 2.60 | −0.44 | −0.48 |
| 2.70 | 0.44 | 0.22 |
| 2.80 | 0.31 | 0.11 |
| 2.90 | −0.23 | −0.23 |
| 3.00 | 0.02 | 0.14 |
| 3.10 | 0.03 | 0.15 |
| 3.20 | −0.38 | −0.32 |
| 3.30 | −0.53 | −0.50 |
| 3.40 | −0.31 | −0.26 |
| 3.50 | 0.06 | 0.14 |
| 3.60 | 0.35 | 0.46 |
| 3.70 | 0.45 | 0.56 |
| 3.80 | 0.42 | 0.50 |
| 3.90 | 0.38 | 0.41 |
| 4.00 | 0.41 | 0.41 |
| 4.10 | 0.55 | 0.52 |
| 4.20 | 0.76 | 0.73 |
| 4.30 | 0.96 | 0.94 |
| 4.40 | 0.97 | 0.96 |
| 4.50 | 0.77 | 0.75 |
| 4.60 | 0.48 | 0.43 |
| 4.70 | 0.20 | 0.14 |
| 4.80 | −0.06 | −0.11 |
| 4.90 | −0.29 | −0.33 |
| 5.00 | −0.48 | −0.50 |
| 5.10 | −0.60 | −0.61 |
| 5.20 | −0.65 | −0.64 |
| 5.30 | −0.66 | −0.63 |
| 5.40 | −0.65 | −0.62 |
| 5.50 | −0.64 | −0.61 |
| 5.60 | −0.62 | −0.60 |
| 5.70 | −0.56 | −0.54 |
| 5.80 | −0.46 | −0.45 |
| 5.90 | −0.32 | −0.31 |
| 6.00 | −0.18 | −0.17 |
| 6.10 | −0.08 | −0.08 |
| 6.20 | −0.04 | −0.05 |
| 6.30 | −0.01 | −0.03 |
| 6.40 | 0.07 | 0.05 |
| 6.50 | 0.20 | 0.18 |
| 6.60 | 0.32 | 0.31 |
| 6.70 | 0.39 | 0.38 |
| 6.80 | 0.40 | 0.39 |
| 6.90 | 0.37 | 0.36 |
| 7.00 | 0.33 | 0.31 |
| 7.10 | 0.28 | 0.26 |
| 7.20 | 0.21 | 0.20 |
| 7.30 | 0.14 | 0.12 |
| 7.40 | 0.05 | 0.03 |
| 7.50 | −0.03 | −0.05 |
| 7.60 | −0.08 | −0.12 |
| 7.70 | −0.11 | −0.14 |
| 7.80 | −0.09 | −0.12 |
| 7.90 | −0.04 | −0.06 |
| 8.00 | 0.03 | 0.01 |

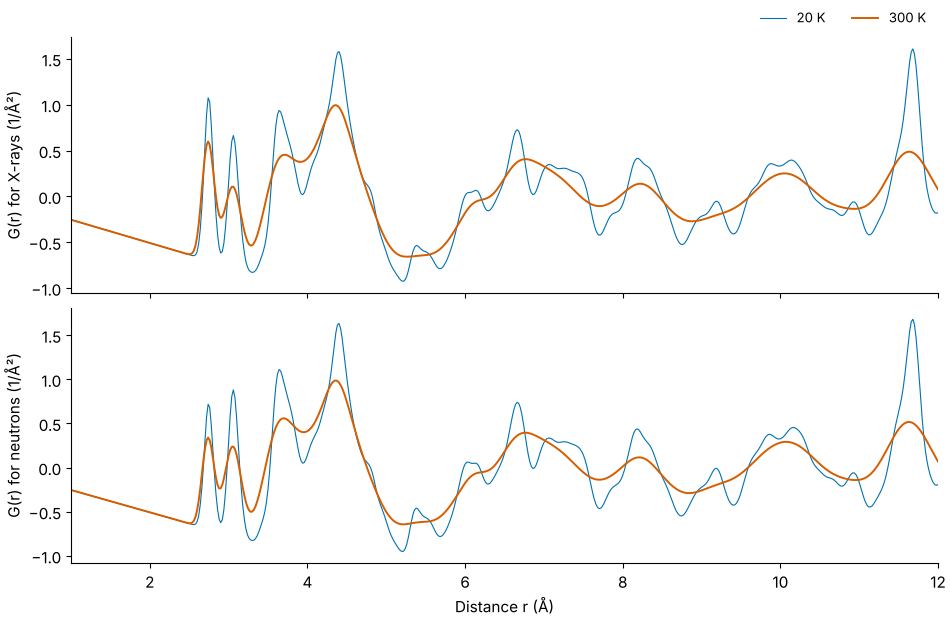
The reduced pair distribution function of S6 at 20 and 300 K, weighted for X-rays and for neutrons. The peaks' widths come from harmonic vibration alone, with no instrument's blur.

#### Kinetic energies and isotopes

An atom's kinetic energy K is half of its share of every mode's energy, and its mean force constant is its mass times its mean square angular frequency. K exceeds the classical 3kT/2 by an amount that, when hot, goes as the force constant over the mass, so among one element's sites the stiffest draws the heavy isotopes most. Modes too soft to count elsewhere are given their classical energy here. For a nominal isotope one unit heavier than the element's mean mass m, whether or not it has one, ln β = (K/kT − 3/2)/(m + 1), to first order in the mass. For the first site below at 300 K that is (40.194/25.852 − 1.5)/(114.82 + 1) = 0.47×10⁻³. Between two phases at equilibrium the difference of their 1000 ln β is the vibrational part of the fractionation, per thousand. In the heaviest elements the nucleus's size matters more.

| Element | Atoms | Nearest neighbour (Å) | K at 20 K (meV) | K at 300 K | K at 600 K | Force constant (N/m) | 1000 ln β at 300 K | At 600 K |
| --- | --- | --- | --- | --- | --- | --- | --- | --- |
| In | 1 | 2.717 | 11.367 | 40.194 | 78.271 | 130 | 0.47 | 0.12 |
| In | 1 | 2.697 | 11.417 | 40.205 | 78.276 | 131 | 0.48 | 0.12 |
| In | 1 | 2.715 | 11.436 | 40.203 | 78.275 | 131 | 0.48 | 0.12 |
| In | 1 | 2.667 | 11.487 | 40.243 | 78.296 | 135 | 0.49 | 0.12 |
| In | 1 | 2.731 | 11.236 | 40.150 | 78.248 | 126 | 0.46 | 0.12 |
| In | 1 | 2.668 | 11.407 | 40.226 | 78.287 | 134 | 0.48 | 0.12 |
| I | 1 | 2.755 | 6.643 | 39.286 | 77.812 | 52 | 0.15 | 0.04 |
| I | 1 | 2.982 | 6.082 | 39.145 | 77.740 | 37 | 0.11 | 0.03 |
| I | 1 | 3.076 | 5.682 | 39.079 | 77.707 | 30 | 0.09 | 0.02 |
| I | 1 | 3.057 | 6.197 | 39.134 | 77.734 | 36 | 0.11 | 0.03 |
| I | 1 | 3.062 | 5.994 | 39.115 | 77.725 | 34 | 0.10 | 0.03 |
| I | 1 | 2.729 | 6.310 | 39.269 | 77.803 | 50 | 0.15 | 0.04 |
| I | 1 | 2.758 | 6.366 | 39.247 | 77.792 | 48 | 0.14 | 0.04 |
| I | 1 | 2.717 | 6.542 | 39.310 | 77.824 | 54 | 0.16 | 0.04 |
| I | 1 | 2.697 | 6.298 | 39.286 | 77.812 | 52 | 0.15 | 0.04 |
| I | 1 | 3.030 | 6.004 | 39.121 | 77.728 | 35 | 0.10 | 0.03 |
| I | 1 | 2.794 | 6.874 | 39.281 | 77.809 | 51 | 0.15 | 0.04 |
| I | 1 | 2.761 | 6.488 | 39.268 | 77.803 | 50 | 0.15 | 0.04 |
| I | 1 | 2.802 | 6.645 | 39.251 | 77.793 | 48 | 0.14 | 0.04 |
| I | 1 | 2.747 | 6.522 | 39.284 | 77.810 | 51 | 0.15 | 0.04 |
| I | 1 | 2.995 | 5.658 | 39.090 | 77.713 | 32 | 0.09 | 0.02 |
| I | 1 | 3.030 | 6.047 | 39.136 | 77.735 | 36 | 0.11 | 0.03 |
| I | 1 | 3.060 | 6.233 | 39.136 | 77.736 | 36 | 0.11 | 0.03 |
| I | 1 | 3.096 | 5.923 | 39.099 | 77.717 | 32 | 0.10 | 0.02 |
| I | 1 | 2.715 | 6.337 | 39.288 | 77.813 | 52 | 0.15 | 0.04 |
| I | 1 | 2.750 | 6.194 | 39.236 | 77.786 | 46 | 0.14 | 0.03 |
| I | 1 | 2.730 | 6.743 | 39.316 | 77.827 | 55 | 0.16 | 0.04 |
| I | 1 | 2.667 | 6.618 | 39.350 | 77.844 | 58 | 0.17 | 0.04 |
| I | 1 | 3.049 | 6.098 | 39.124 | 77.730 | 35 | 0.10 | 0.03 |
| I | 1 | 2.800 | 6.653 | 39.252 | 77.794 | 48 | 0.14 | 0.04 |
| I | 1 | 2.742 | 6.471 | 39.281 | 77.809 | 51 | 0.15 | 0.04 |
| I | 1 | 2.815 | 6.625 | 39.237 | 77.787 | 46 | 0.14 | 0.03 |
| I | 1 | 2.756 | 6.280 | 39.245 | 77.791 | 47 | 0.14 | 0.04 |
| I | 1 | 3.093 | 5.784 | 39.089 | 77.712 | 31 | 0.09 | 0.02 |
| I | 1 | 3.021 | 6.160 | 39.152 | 77.743 | 38 | 0.11 | 0.03 |
| I | 1 | 3.077 | 6.334 | 39.145 | 77.740 | 37 | 0.11 | 0.03 |
| I | 1 | 3.083 | 5.846 | 39.092 | 77.713 | 32 | 0.09 | 0.02 |
| I | 1 | 2.731 | 5.978 | 39.219 | 77.778 | 45 | 0.13 | 0.03 |
| I | 1 | 2.748 | 6.482 | 39.268 | 77.802 | 50 | 0.15 | 0.04 |
| I | 1 | 2.737 | 6.739 | 39.308 | 77.823 | 54 | 0.16 | 0.04 |
| I | 1 | 2.668 | 6.519 | 39.342 | 77.841 | 57 | 0.17 | 0.04 |
| I | 1 | 3.055 | 5.910 | 39.100 | 77.717 | 32 | 0.10 | 0.02 |
| I | 1 | 2.838 | 6.602 | 39.229 | 77.782 | 46 | 0.14 | 0.03 |
| I | 1 | 2.765 | 6.385 | 39.245 | 77.791 | 47 | 0.14 | 0.04 |
| I | 1 | 2.792 | 6.533 | 39.249 | 77.793 | 48 | 0.14 | 0.04 |
| Ho | 1 | 2.982 | 8.689 | 39.528 | 77.933 | 99 | 0.17 | 0.04 |
| Ho | 1 | 2.995 | 8.706 | 39.529 | 77.933 | 99 | 0.18 | 0.04 |
| Ho | 1 | 3.021 | 8.705 | 39.521 | 77.929 | 98 | 0.17 | 0.04 |
| Ra | 1 | 3.589 | 4.574 | 38.950 | 77.642 | 31 | 0.03 | 0.01 |
| Ra | 1 | 3.521 | 4.840 | 38.977 | 77.656 | 36 | 0.03 | 0.01 |
| Ra | 1 | 3.486 | 4.979 | 38.992 | 77.663 | 38 | 0.04 | 0.01 |
| Ra | 1 | 3.597 | 4.606 | 38.951 | 77.642 | 31 | 0.03 | 0.01 |
| Ra | 1 | 3.421 | 4.876 | 38.984 | 77.659 | 37 | 0.04 | 0.01 |
| Ra | 1 | 3.554 | 4.933 | 38.985 | 77.660 | 37 | 0.04 | 0.01 |

### Limits

As a test, six supercells were drawn from the harmonic phonons' own distribution of displacements, with zero-point motion. This is the rms force that the harmonic constants miss in them, as a share of the whole, at the first of 100, 300 and 600 K where it passes 40%. A large share need not shift an element's mean frequency much.

| T (K) | All atoms of S6 | In | I | Ho | Ra |
| --- | --- | --- | --- | --- | --- |
| 300 | 39% | 34% | 40% | 30% | 47% |
| 600 | 56% | 49% | 57% | 42% | 70% |

The motion is harmonic, so the peaks are symmetric. These values have no error bar of their own. For these phonons DFT's structure of S6 was relaxed afresh in PET-MAD, which changed it by 4.9% in volume and up to 0.90 Å in an atom's place. The phonons are those of the result, which can differ from the search's structure too. In S6 56% of the rms force at 600 K isn't harmonic, so its values at that temperature and above are rough. For Ra in S6 47% of the rms force isn't harmonic at 300 K, so that element's motion is rough from there. No separate long-range electric term is added to the phonons, so the splitting of longitudinal from transverse optical modes is missing at Γ and rough near it. Neutrons are strongly absorbed by natural In, and that absorption is left out.

## Optical properties of Ra2HoIn2I13 in polymorph S6

It is one ordered structure, in space group P1.

#### Set-up

The cell has 54 atoms, and these vectors in Å, which fix the axes x, y and z and all fractional coordinates: a₁ = (11.3536, 0.0000, 0.0000); a₂ = (-2.2773, 11.1545, 0.0000); a₃ = (-1.3155, -0.5915, 20.1231). The 4f electrons of Ho are kept in the core, so their levels, moments and transitions are left out. The ground state is that of r²SCAN+rVV10 in VASP, at 600 eV on a 2×2×1 mesh, with 438 valence electrons.

```
       N       E                     dE             d eps       ncg     rms          rms(c)
DAV:   1    -0.163413747353E+04   -0.16341E+04   -0.13784E+01  3900   0.129E+01    0.752E+00
DAV:   2    -0.163417065044E+04   -0.33177E-01   -0.10724E+00  4320   0.774E+00    0.548E+00
DAV:   3    -0.163416433505E+04    0.63154E-02   -0.25170E-01  4320   0.301E+00    0.182E+00
DAV:   4    -0.163416965726E+04   -0.53222E-02   -0.69824E-02  4320   0.145E+00    0.115E+00
DAV:   5    -0.163417049202E+04   -0.83476E-03   -0.12006E-02  4320   0.681E-01    0.108E+00
DAV:   6    -0.163417023083E+04    0.26119E-03   -0.39291E-03  4320   0.416E-01    0.388E-01
DAV:   7    -0.163417028287E+04   -0.52040E-04   -0.34166E-03  4320   0.291E-01    0.462E-01
DAV:   8    -0.163417034170E+04   -0.58827E-04   -0.94123E-04  4095   0.174E-01    0.382E-01
DAV:   9    -0.163417036402E+04   -0.22325E-04   -0.20949E-04  2115   0.938E-02    0.382E-01
DAV:  10    -0.163417038053E+04   -0.16507E-04   -0.10339E-04  1980   0.553E-02    0.381E-01
DAV:  11    -0.163417048654E+04   -0.10601E-03   -0.24335E-04  2610   0.187E-01    0.270E-01
DAV:  12    -0.163417056992E+04   -0.83378E-04   -0.46455E-04  3570   0.879E-02    0.222E-01
DAV:  13    -0.163417046290E+04    0.10702E-03   -0.70887E-05  2295   0.104E-01    0.192E-01
DAV:  14    -0.163417042221E+04    0.40685E-04   -0.77769E-05  2355   0.569E-02    0.178E-01
DAV:  15    -0.163417039729E+04    0.24925E-04   -0.19683E-05  1830   0.600E-02    0.152E-01
DAV:  16    -0.163417035801E+04    0.39276E-04   -0.13466E-04  2580   0.684E-02    0.104E-01
DAV:  17    -0.163417035251E+04    0.55039E-05   -0.66337E-05  2070   0.560E-02
   1 F= -.16341704E+04 E0= -.16341704E+04  d E =-.460386E-21
```

Its density was then held while many empty bands were found on other meshes. ε₂ is the sum of the squared dipoles of all the vertical transitions at each energy, broadened by Gaussians of 0.1 eV, since tetrahedra need too much memory in so large a cell. This treats electrons and holes as independent, so it has no excitons, no local fields and no transitions that need a phonon. These are the optical run's main settings.

```
ENCUT = 600
NBANDS = 902
ISMEAR = 0
SIGMA = 0.1
METAGGA = R2SCAN
LUSE_VDW = True
BPARAM = 11.95
CPARAM = 0.0093
ICHARG = 11
LOPTICS = True
OMEGAMAX = 120
NEDOS = 12001
CSHIFT = 1e-06
```

#### Convergence

On the 1×1×1 mesh VASP's real part begins with the static tensor:

```
  frequency dependent      REAL DIELECTRIC FUNCTION (independent particle, no local field effects) density-density
     E(ev)        X           Y           Z
    0.000000    4.279015    4.376520    4.341124
```

On the 2×2×2 mesh VASP's real part begins with the static tensor:

```
  frequency dependent      REAL DIELECTRIC FUNCTION (independent particle, no local field effects) density-density
     E(ev)        X           Y           Z
    0.000000    4.153400    4.227167    4.284867
```

| Mesh | Distinct points | Bands | Complete to (eV) | Least direct gap (eV) | ε₁(0) along x | Along y | Along z | Mean |
| --- | --- | --- | --- | --- | --- | --- | --- | --- |
| 1×1×1 | 1 | 960 | 24.15 | 2.550 | 4.278 | 4.376 | 4.340 | 4.332 |
| 2×2×2 | 8 | 960 | 24.02 | 2.550 | 4.153 | 4.227 | 4.284 | 4.221 |

A run is complete up to its top band's lowest level, measured from the valence top. VASP rounds the number of bands up to suit its processors, so two meshes can have unlike numbers. The finer mesh is the one used from here on. As a check, the static limit was also summed directly from the dipoles at the mesh's points, as ε = 1 + (8π e²/V) Σ w r²/ΔE, where r² is the squared dipole as a mean over x, y and z, with e² = 14.400 eV Å, V = 2548.46 Å³ and w each point's weight with its spins. That gives 4.221, against 4.222 from VASP. Up to 22 eV, where both runs are complete, this sum is 4.298 on the coarser mesh and 4.188 on the finer. The table shows how this sum and the oscillator strengths build up with the transitions' energy.

| Up to (eV) | ε₁(0) so far | Electrons' worth of strength |
| --- | --- | --- |
| 3 | 1.071 | 1.04 |
| 4 | 1.346 | 7.37 |
| 5 | 1.701 | 20.71 |
| 6 | 2.204 | 48.99 |
| 7 | 2.803 | 95.59 |
| 8 | 3.201 | 136.64 |
| 9 | 3.486 | 174.62 |
| 10 | 3.694 | 209.16 |
| 12 | 3.909 | 256.09 |
| 14 | 4.015 | 288.64 |
| 16 | 4.083 | 316.92 |
| 18 | 4.150 | 352.10 |
| 20 | 4.174 | 368.16 |
| 22 | 4.188 | 379.34 |
| 24 | 4.196 | 387.29 |
| 26 | 4.201 | 392.34 |
| 28 | 4.205 | 397.92 |
| 30 | 4.212 | 408.79 |
| all | 4.221 | 428.77 |

A complete set of bands would give about the cell's 438 electrons, so 9 are missing, all in transitions above 24.02 eV. One electron's strength at the energy ΔE adds (4π e² ħ²/mV)/ΔE² = 0.54 eV²/ΔE² to the static permittivity. So the permittivity here is too low, by at most 9 × 0.54/24.02² = 0.01, and by less as far as those transitions lie higher.

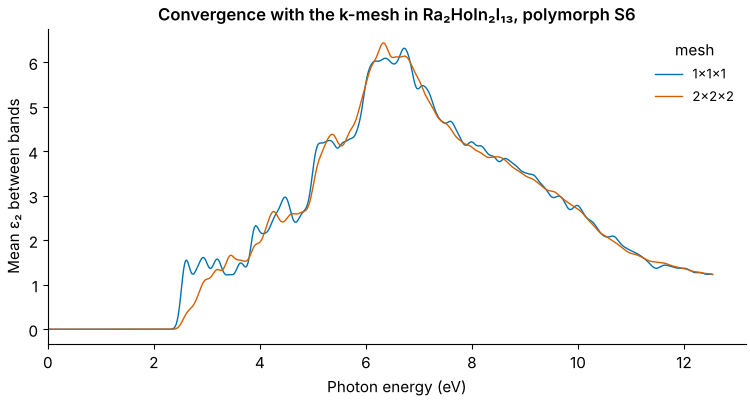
The mean ε₂ of transitions between bands on each k-mesh, as calculated, with no shift and no further smoothing.

#### The gap

The band edges were sought on the finer mesh and in a further run at the held density, at Γ and at the band edges' own points. These are VASP's levels in eV round the gap, where the edges and the least direct gap lie.

```
 k-point     2 :       0.5000    0.0000    0.0000
  band No.  band energies     occupation
    218       0.8723      2.00000
    219       0.9130      2.00000
    220       3.5427      0.00000
    221       3.5617      0.00000
 k-point     1 :       0.0000    0.0000    0.0000
  band No.  band energies     occupation
    218       0.8826      2.00000
    219       0.9118      2.00000
    220       3.4622      0.00000
    221       3.5255      0.00000
```

So r²SCAN+rVV10 has the valence top at (0.5, 0, 0) and the conduction bottom at Γ, and its gap is 3.4622 − 0.9130 = 2.549 eV. The least direct gap is 2.550 eV, at Γ.

A semilocal functional tends to make gaps too narrow, so the levels were calculated again in the hybrid HSE06. A gap needs fewer k-points than a spectrum does. It was run at 500 eV on a 2×2×1 mesh, with the band edges' own points added at no weight where the mesh lacks them. r²SCAN was run first with the same settings and no rVV10, to give the starting orbitals and a gap to compare with.

```
 k-point     2 :       0.5000    0.0000    0.0000
  band No.  band energies     occupation
    218       0.8788      2.00000
    219       0.9193      2.00000
    220       3.5584      0.00000
    221       3.5766      0.00000
 k-point     1 :       0.0000    0.0000    0.0000
  band No.  band energies     occupation
    218       0.8887      2.00000
    219       0.9176      2.00000
    220       3.4821      0.00000
    221       3.5413      0.00000
```

Its gap is 3.4821 − 0.9193 = 2.563 eV, and its least direct gap among these few points 2.564 eV. The hybrid then took these settings and cycles.

```
ENCUT = 500
NBANDS = 256
GGA = PE
LHFCALC = True
HFSCREEN = 0.20787
PRECFOCK = Fast
```

```
       N       E                     dE             d eps       ncg     rms          rms(c)
DAV:   1    -0.187380385209E+03   -0.18738E+03   -0.77350E+00  3760   0.153E+01    0.336E+00
DAV:   2    -0.187473905764E+03   -0.93521E-01   -0.74941E-01  4096   0.487E+00    0.255E+00
DAV:   3    -0.187477107078E+03   -0.32013E-02   -0.10447E-01  4096   0.225E+00    0.197E+00
DAV:   4    -0.187474990290E+03    0.21168E-02   -0.26199E-02  2896   0.111E+00    0.150E+00
DAV:   5    -0.187473336898E+03    0.16534E-02   -0.10210E-02  2560   0.692E-01    0.115E+00
DAV:   6    -0.187472125184E+03    0.12117E-02   -0.19356E-03  1600   0.632E-01    0.865E-01
DAV:   7    -0.187472005994E+03    0.11919E-03   -0.71990E-03  2048   0.443E-01    0.647E-01
DAV:   8    -0.187471859364E+03    0.14663E-03   -0.12821E-03  1408   0.518E-01
   1 F= -.18747186E+03 E0= -.18747186E+03  d E =-.457506E-22
```

These are its levels at every point that was run.

```
 k-point     1 :       0.0000    0.0000    0.0000
  band No.  band energies     occupation
    218       0.5179      2.00000
    219       0.5451      2.00000
    220       3.6601      0.00000
    221       3.7406      0.00000
 k-point     2 :       0.5000    0.0000    0.0000
  band No.  band energies     occupation
    218       0.5008      2.00000
    219       0.5346      2.00000
    220       3.7612      0.00000
    221       3.7809      0.00000
 k-point     3 :       0.0000    0.5000    0.0000
  band No.  band energies     occupation
    218       0.5010      2.00000
    219       0.5175      2.00000
    220       3.8225      0.00000
    221       3.8381      0.00000
 k-point     4 :       0.5000    0.5000    0.0000
  band No.  band energies     occupation
    218       0.4606      2.00000
    219       0.5126      2.00000
    220       3.8250      0.00000
    221       3.8516      0.00000
```

The valence top lies at Γ and the conduction bottom at Γ, so the gap is 3.6601 − 0.5451 = 3.115 eV. Among these points the least direct gap is 3.115 eV, at Γ. At the same settings the hybrid thus changes the gap by +0.552 eV. Those settings, with no rVV10, a lower cutoff and fewer points, take the gap from r²SCAN+rVV10's 2.549 to 2.563 eV, which no error bar here covers. Against the gap of the spectrum's own bands, HSE06's lies 3.1150 − 2.5492 = 0.5658 eV higher. Moving all their empty levels up by that puts their least direct gap at 2.550 + 0.566 = 3.12 eV.

For an error bar both were run again on a 1×1×1 mesh. First r²SCAN, then HSE06:

```
 k-point     2 :       0.5000    0.0000    0.0000
  band No.  band energies     occupation
    218       0.8804      2.00000
    219       0.9198      2.00000
    220       3.5576      0.00000
    221       3.5766      0.00000
 k-point     1 :       0.0000    0.0000    0.0000
  band No.  band energies     occupation
    218       0.8903      2.00000
    219       0.9191      2.00000
    220       3.4818      0.00000
    221       3.5410      0.00000
```

```
 k-point     1 :       0.0000    0.0000    0.0000
  band No.  band energies     occupation
    218       0.5138      2.00000
    219       0.5392      2.00000
    220       3.6660      0.00000
    221       3.7464      0.00000
```

Here the gaps are 3.4818 − 0.9198 = 2.562 eV and 3.6660 − 0.5392 = 3.127 eV, so the hybrid's change is +0.565 eV. HSE06's gaps on the two meshes differ by |3.1150 − 3.1268| = 0.0118 eV.

Heavy atoms' orbitals make up part of the band edges, so r²SCAN was also run with spinors and spin–orbit coupling, self-consistently on a 1×1×1 mesh with the band edges' own points added. These are the edges without the coupling, and then with it, where each level holds one electron.

```
 k-point     2 :       0.5000    0.0000    0.0000
  band No.  band energies     occupation
    218       0.8808      2.00000
    219       0.9201      2.00000
    220       3.5581      0.00000
    221       3.5772      0.00000
 k-point     1 :       0.0000    0.0000    0.0000
  band No.  band energies     occupation
    218       0.8906      2.00000
    219       0.9195      2.00000
    220       3.4823      0.00000
    221       3.5415      0.00000
```

```
 k-point     1 :       0.0000    0.0000    0.0000
  band No.  band energies     occupation
    435       1.0894      1.00000
    436       1.0895      1.00000
    437       1.1926      1.00000
    438       1.1926      1.00000
    439       3.5044      0.00000
    440       3.5044      0.00000
    441       3.5641      0.00000
    442       3.5641      0.00000
```

The gap goes from 3.4823 − 0.9201 = 2.562 eV to 3.5044 − 1.1926 = 2.312 eV, a change of -0.250 eV. Added to HSE06's gap, that gives 2.86 eV. The spectrum below leaves the coupling out.

#### Which transitions are allowed

A transition's oscillator strength along an axis is f = ΔE |r|² / (ħ²/2m), with r the dipole between its two states, read from VASP's file WAVEDER. It is added up over degenerate levels, for one spin. ħ²/2m is 3.810 eV Å². Here and below, physical constants are CODATA's. V1 is the highest filled band and C1 the lowest empty one. Here a transition counts as allowed if f reaches 0.05 along some axis, as forbidden if it stays under 0.001, and as weak in between. These are the lowest at the points of the further run, among those from at most the 11 highest filled bands to at most the 7 lowest empty ones, with r²SCAN+rVV10's own energies.

At Γ:

| ΔE (eV) | From | To | r² along x, y, z (Å²) | f along x | f along y | f along z | Kind |
| --- | --- | --- | --- | --- | --- | --- | --- |
| 2.550 | V1 (I p 96%) | C1 (In s 47% and I p 39%) | 0.3960, 0.1142, 0.0078 | 0.2651 | 0.0764 | 0.0053 | allowed |
| 2.580 | V2 (I p 96%) | C1 (In s 47% and I p 39%) | 0.1678, 0.3275, 0.1260 | 0.1136 | 0.2218 | 0.0853 | allowed |
| 2.613 | V3 (I p 97%) | C1 (In s 47% and I p 39%) | 0.0530, 0.0971, 0.0539 | 0.0364 | 0.0666 | 0.0369 | allowed |
| 2.614 | V1 (I p 96%) | C2 (In s 47% and I p 39%) | 0.0197, 0.0001, 0.0036 | 0.0135 | 0.0001 | 0.0024 | weak |
| 2.641 | V4 (I p 96%) | C1 (In s 47% and I p 39%) | 0.0399, 0.3129, 0.0232 | 0.0277 | 0.2169 | 0.0161 | allowed |
| 2.643 | V2 (I p 96%) | C2 (In s 47% and I p 39%) | 0.0015, 0.0191, 0.0017 | 0.0010 | 0.0132 | 0.0012 | weak |
| 2.671 | V5 (I p 95%) | C1 (In s 47% and I p 39%) | 0.0039, 0.0111, 0.2120 | 0.0027 | 0.0078 | 0.1486 | allowed |
| 2.676 | V3 (I p 97%) | C2 (In s 47% and I p 39%) | 0.0038, 0.0505, 0.0002 | 0.0027 | 0.0354 | 0.0001 | weak |
| 2.681 | V6 (I p 96%) | C1 (In s 47% and I p 39%) | 0.0115, 0.0194, 0.0590 | 0.0081 | 0.0137 | 0.0415 | weak |
| 2.696 | V7 (I p 96%) | C1 (In s 47% and I p 39%) | 0.0006, 0.0001, 0.0001 | 0.0004 | 0.0001 | 0.0001 | forbidden |
| 2.704 | V4 (I p 96%) | C2 (In s 47% and I p 39%) | 0.0028, 0.0021, 0.0027 | 0.0020 | 0.0015 | 0.0019 | weak |
| 2.734 | V5 (I p 95%) | C2 (In s 47% and I p 39%) | 0.0014, 0.0018, 0.0007 | 0.0010 | 0.0013 | 0.0005 | weak |

At (0.5, 0, 0):

| ΔE (eV) | From | To | r² along x, y, z (Å²) | f along x | f along y | f along z | Kind |
| --- | --- | --- | --- | --- | --- | --- | --- |
| 2.630 | V1 (I p 97%) | C1 (In s 47% and I p 39%) | 0.0014, 0.0718, 0.0360 | 0.0010 | 0.0495 | 0.0248 | weak |
| 2.649 | V1 (I p 97%) | C2 (In s 48% and I p 39%) | 0.0019, 0.0108, 0.0078 | 0.0014 | 0.0075 | 0.0054 | weak |
| 2.670 | V2 (I p 96%) | C1 (In s 47% and I p 39%) | 0.0016, 0.0432, 0.0222 | 0.0011 | 0.0303 | 0.0155 | weak |
| 2.689 | V2 (I p 96%) | C2 (In s 48% and I p 39%) | 0.0017, 0.0006, 0.0000 | 0.0012 | 0.0004 | 0.0000 | weak |
| 2.715 | V3 (I p 96%) | C1 (In s 47% and I p 39%) | 0.0002, 0.0145, 0.0003 | 0.0001 | 0.0103 | 0.0002 | weak |
| 2.734 | V3 (I p 96%) | C2 (In s 48% and I p 39%) | 0.0012, 0.0287, 0.0093 | 0.0009 | 0.0206 | 0.0067 | weak |
| 2.742 | V4 (I p 96%) | C1 (In s 47% and I p 39%) | 0.0021, 0.0030, 0.0043 | 0.0015 | 0.0022 | 0.0031 | weak |
| 2.761 | V4 (I p 96%) | C2 (In s 48% and I p 39%) | 0.0155, 0.0114, 0.0054 | 0.0112 | 0.0083 | 0.0039 | weak |
| 2.774 | V1 (I p 97%) | C3 (In s 48% and I p 39%) | 0.0128, 0.0127, 0.0285 | 0.0094 | 0.0092 | 0.0208 | weak |
| 2.804 | V5 (I p 96%) | C1 (In s 47% and I p 39%) | 0.0066, 0.0311, 0.0007 | 0.0049 | 0.0229 | 0.0005 | weak |
| 2.814 | V2 (I p 96%) | C3 (In s 48% and I p 39%) | 0.0621, 0.0875, 0.0292 | 0.0459 | 0.0646 | 0.0215 | allowed |
| 2.818 | V6 (I p 96%) | C1 (In s 47% and I p 39%) | 0.0013, 0.0037, 0.0029 | 0.0010 | 0.0027 | 0.0021 | weak |

The lowest transition, at Γ, goes from I p 96% to In s 47% and I p 39%. It is allowed, with f = 0.265 along x.

#### The spectrum

These are rows of VASP's imaginary part, every 0.1 eV and then every 0.5, on the 2×2×2 mesh, from just under the gap, before any shift.

```
  frequency dependent IMAGINARY DIELECTRIC FUNCTION (independent particle, no local field effects) density-density
     E(ev)      X         Y         Z
    2.300000    0.000268    0.000115    0.000023
    2.400000    0.016543    0.008958    0.002260
    2.500000    0.162705    0.127042    0.040761
    2.600000    0.346455    0.467461    0.181028
    2.700000    0.417152    0.696798    0.307414
    2.800000    0.582864    0.826229    0.564192
    2.900000    0.783222    1.032868    1.095725
    3.000000    1.010426    1.060890    1.300823
    3.100000    1.205108    1.159170    1.264717
    3.200000    1.386528    1.244678    1.404419
    3.300000    1.234992    1.221920    1.572646
    3.400000    1.254896    1.596493    1.931963
    3.500000    1.316138    1.747204    1.835197
    3.600000    1.345399    1.796537    1.521178
    3.700000    1.153431    2.005634    1.424879
    3.800000    1.198883    2.008913    1.656445
    3.900000    1.589446    1.971517    2.078393
    4.000000    1.863825    1.815639    2.205619
    4.100000    2.177404    1.918109    2.561109
    4.200000    2.446131    2.353461    2.874597
    4.300000    2.507177    2.577079    2.763095
    4.400000    2.223608    2.555144    2.514878
    4.500000    2.388192    2.525233    2.486172
    4.600000    2.632143    2.533517    2.606261
    4.700000    2.447774    2.530464    2.812491
    4.800000    2.309591    2.645265    2.981246
    4.900000    2.385293    2.877826    2.906018
    5.000000    2.726286    3.175794    3.713194
    5.100000    3.162975    3.483005    4.596612
    5.200000    3.631523    3.705000    4.809154
    5.300000    4.008698    3.964256    5.009592
    5.400000    4.088815    4.057141    4.938417
    5.500000    3.895873    4.051234    4.516687
    5.600000    4.086078    4.104464    4.376921
    5.700000    4.371648    4.358390    4.607626
    5.800000    4.627314    4.587901    4.828097
    5.900000    5.118679    4.957806    5.168843
    6.000000    5.643218    5.508696    5.373332
    6.100000    5.909695    6.073468    5.688576
    6.200000    6.005135    6.339867    6.029361
    6.300000    6.280142    6.605327    6.365204
    6.400000    6.392349    6.324938    6.243745
    6.500000    6.377678    6.035395    5.908890
    6.600000    6.429116    6.024011    5.937132
    6.700000    6.471768    6.048018    5.898269
    6.800000    6.423873    6.057863    5.728055
    6.900000    6.147758    5.907858    5.452689
    7.000000    5.769707    5.756361    5.333192
    7.100000    5.403547    5.445160    5.167030
    7.200000    5.254320    5.137205    4.914574
    7.300000    5.103263    4.807744    4.705589
    7.400000    4.793630    4.705906    4.638516
    7.500000    4.655056    4.684309    4.551578
    7.600000    4.516442    4.558907    4.447072
    7.700000    4.309121    4.311347    4.379224
    7.800000    4.258072    4.124877    4.299757
    7.900000    4.147064    4.027424    4.296537
    8.000000    4.002806    4.068225    4.212298
    8.100000    3.885335    4.022590    4.127981
    8.200000    3.825383    3.902233    4.098048
    8.300000    3.814861    3.837320    3.933290
    8.400000    3.835655    3.856361    3.932421
    8.500000    3.854673    3.921626    3.848243
    8.600000    3.768739    3.893783    3.820135
    8.700000    3.620841    3.773540    3.755513
    8.800000    3.607532    3.632727    3.623055
    8.900000    3.618164    3.560320    3.468855
    9.000000    3.484364    3.432954    3.438389
    9.100000    3.370675    3.403331    3.429237
    9.200000    3.325714    3.384533    3.307298
    9.300000    3.247791    3.308839    3.166501
    9.400000    3.177770    3.164789    3.093054
    9.500000    3.180621    3.051512    3.067356
    9.600000    3.154814    3.008892    3.014349
    9.700000    3.025141    2.964379    2.870531
    9.800000    2.910866    2.902507    2.758738
    9.900000    2.878930    2.787831    2.665493
   10.000000    2.817102    2.648935    2.648246
   10.100000    2.675569    2.512696    2.594001
   10.200000    2.554168    2.391901    2.419067
   10.300000    2.449533    2.217111    2.311610
   10.400000    2.285116    2.104847    2.177083
   10.500000    2.192031    2.053311    2.079423
   10.600000    2.151142    1.964932    1.988051
   10.700000    2.078675    1.899744    1.889028
   10.800000    1.960084    1.819661    1.813074
   10.900000    1.837208    1.725230    1.752053
   11.000000    1.775918    1.664451    1.678732
   11.100000    1.745175    1.635540    1.649852
   11.200000    1.669035    1.588431    1.617300
   11.300000    1.565304    1.552317    1.572262
   11.400000    1.501006    1.523930    1.540397
   11.500000    1.493892    1.490561    1.534366
   11.600000    1.456459    1.502382    1.518443
   11.700000    1.455239    1.487558    1.433079
   11.800000    1.406998    1.468296    1.380579
   11.900000    1.384505    1.410647    1.376746
   12.000000    1.374718    1.363064    1.361559
   12.100000    1.324444    1.345402    1.319016
   12.200000    1.270734    1.322162    1.292267
   12.300000    1.261520    1.297450    1.285496
   12.400000    1.253925    1.266192    1.249617
   12.500000    1.237190    1.263497    1.238249
   13.000000    1.073039    1.083272    1.068307
   13.500000    0.898562    0.941417    0.911287
   14.000000    0.774981    0.783454    0.786112
   14.500000    0.757579    0.814786    0.803858
   15.000000    0.610564    0.603691    0.594955
   15.500000    0.838698    0.831551    0.885303
   16.000000    1.097213    1.228938    1.128487
   16.500000    1.118636    1.161246    1.026582
   17.000000    1.075173    0.971000    1.013246
   17.500000    0.647512    0.604057    0.666816
   18.000000    0.438370    0.452065    0.460797
   18.500000    0.389347    0.369956    0.406475
   19.000000    0.338297    0.331910    0.335131
   19.500000    0.344757    0.346949    0.343833
   20.000000    0.300336    0.292806    0.287996
   20.500000    0.275282    0.269150    0.270855
   21.000000    0.220941    0.216741    0.210385
   21.500000    0.189951    0.181997    0.185981
   22.000000    0.178288    0.181460    0.169164
   22.500000    0.164023    0.166896    0.161480
   23.000000    0.140416    0.150240    0.150156
   23.500000    0.126444    0.129957    0.129712
   24.000000    0.116751    0.112109    0.114390
```

Every transition under 30 eV was moved up by the 0.566 eV that brings the gap to HSE06's, with its dipole kept, and ε₁ was found again. That takes the mean static permittivity from 4.22 to 3.96, with principal values from 3.86 to 4.03.

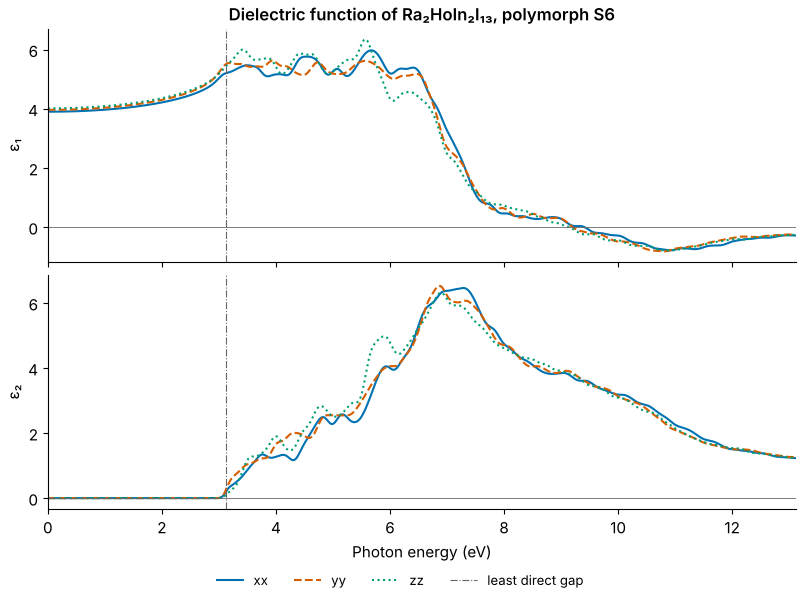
The real (top) and imaginary (bottom) diagonal parts of the dielectric tensor from independent transitions in r²SCAN+rVV10, moved up by 0.57 eV to HSE06's gap, smoothed by 0.05 eV.

The table gives the tensor that results, in the axes above, each value as a mean over 0.02 eV. The complex index is n + ik = √ε, the absorption coefficient is α = 4πk/λ, and the reflectance face on is |(√ε − 1)/(√ε + 1)|². In the table n, k and α are those of the mean of the tensor's diagonal, and R is the mean over its three principal polarisations.

| Energy (eV) | ε₁ xx | ε₁ yy | ε₁ zz | ε₁ xy | ε₁ xz | ε₁ yz | ε₂ xx | ε₂ yy | ε₂ zz | ε₂ xy | ε₂ xz | ε₂ yz | n | k | α (1/µm) | R (%) |
| --- | --- | --- | --- | --- | --- | --- | --- | --- | --- | --- | --- | --- | --- | --- | --- | --- |
| 0.0 | 3.90 | 3.96 | 4.01 | 0.06 | -0.01 | -0.02 | 0.00 | 0.00 | 0.00 | 0.00 | 0.00 | 0.00 | 1.989 | 0.000 | 0.00 | 11.0 |
| 0.5 | 3.92 | 3.98 | 4.03 | 0.06 | -0.01 | -0.02 | 0.00 | 0.00 | 0.00 | 0.00 | 0.00 | 0.00 | 1.994 | 0.000 | 0.00 | 11.0 |
| 1.0 | 3.97 | 4.03 | 4.09 | 0.07 | -0.01 | -0.02 | 0.00 | 0.00 | 0.00 | 0.00 | 0.00 | 0.00 | 2.007 | 0.000 | 0.00 | 11.2 |
| 1.5 | 4.06 | 4.13 | 4.19 | 0.07 | -0.01 | -0.03 | 0.00 | 0.00 | 0.00 | 0.00 | 0.00 | 0.00 | 2.032 | 0.000 | 0.00 | 11.6 |
| 2.0 | 4.21 | 4.30 | 4.35 | 0.08 | -0.01 | -0.03 | 0.00 | 0.00 | 0.00 | 0.00 | 0.00 | 0.00 | 2.071 | 0.000 | 0.00 | 12.2 |
| 2.2 | 4.30 | 4.39 | 4.45 | 0.08 | -0.01 | -0.04 | 0.00 | 0.00 | 0.00 | 0.00 | 0.00 | 0.00 | 2.092 | 0.000 | 0.00 | 12.5 |
| 2.3 | 4.34 | 4.44 | 4.50 | 0.08 | -0.01 | -0.04 | 0.00 | 0.00 | 0.00 | 0.00 | 0.00 | 0.00 | 2.104 | 0.000 | 0.00 | 12.7 |
| 2.4 | 4.40 | 4.50 | 4.56 | 0.08 | -0.01 | -0.04 | 0.00 | 0.00 | 0.00 | 0.00 | 0.00 | 0.00 | 2.118 | 0.000 | 0.00 | 12.9 |
| 2.5 | 4.46 | 4.57 | 4.62 | 0.09 | -0.01 | -0.05 | 0.00 | 0.00 | 0.00 | 0.00 | 0.00 | 0.00 | 2.133 | 0.000 | 0.00 | 13.1 |
| 2.6 | 4.53 | 4.65 | 4.70 | 0.09 | -0.01 | -0.05 | 0.00 | 0.00 | 0.00 | 0.00 | 0.00 | 0.00 | 2.150 | 0.000 | 0.00 | 13.3 |
| 2.7 | 4.61 | 4.74 | 4.78 | 0.09 | -0.01 | -0.06 | 0.00 | 0.00 | 0.00 | 0.00 | 0.00 | 0.00 | 2.170 | 0.000 | 0.00 | 13.6 |
| 2.8 | 4.71 | 4.85 | 4.88 | 0.09 | -0.01 | -0.07 | 0.00 | 0.00 | 0.00 | 0.00 | 0.00 | 0.00 | 2.194 | 0.000 | 0.00 | 14.0 |
| 2.9 | 4.84 | 4.99 | 5.01 | 0.10 | -0.02 | -0.10 | 0.00 | 0.00 | 0.00 | 0.00 | 0.00 | 0.00 | 2.224 | 0.000 | 0.00 | 14.4 |
| 3.0 | 5.03 | 5.21 | 5.17 | 0.10 | -0.03 | -0.15 | 0.00 | 0.00 | 0.00 | 0.00 | 0.00 | 0.00 | 2.267 | 0.000 | 0.00 | 15.0 |
| 3.1 | 5.21 | 5.50 | 5.39 | 0.11 | -0.04 | -0.21 | 0.00 | 0.00 | 0.00 | 0.00 | 0.00 | 0.00 | 2.317 | 0.000 | 0.00 | 15.7 |
| 3.2 | 5.23 | 5.56 | 5.58 | 0.10 | 0.03 | -0.13 | 0.37 | 0.58 | 0.23 | 0.00 | -0.07 | -0.23 | 2.337 | 0.084 | 2.72 | 16.1 |
| 3.3 | 5.35 | 5.50 | 5.79 | 0.13 | 0.06 | -0.06 | 0.48 | 0.73 | 0.36 | -0.06 | 0.01 | -0.24 | 2.357 | 0.111 | 3.71 | 16.5 |
| 3.4 | 5.42 | 5.53 | 6.05 | 0.19 | 0.02 | -0.01 | 0.64 | 0.91 | 0.74 | 0.01 | 0.02 | -0.34 | 2.386 | 0.161 | 5.53 | 16.9 |
| 3.5 | 5.49 | 5.42 | 5.90 | 0.15 | 0.04 | 0.21 | 0.88 | 1.05 | 1.23 | 0.04 | 0.02 | -0.37 | 2.377 | 0.222 | 7.88 | 17.0 |
| 3.6 | 5.44 | 5.42 | 5.63 | 0.13 | 0.03 | 0.39 | 1.06 | 1.08 | 1.28 | 0.01 | 0.08 | -0.22 | 2.356 | 0.242 | 8.82 | 16.8 |
| 3.7 | 5.37 | 5.44 | 5.67 | 0.16 | -0.04 | 0.42 | 1.31 | 1.21 | 1.31 | -0.02 | 0.06 | 0.02 | 2.359 | 0.270 | 10.14 | 16.9 |
| 3.8 | 5.09 | 5.40 | 5.69 | 0.22 | 0.02 | 0.29 | 1.35 | 1.21 | 1.44 | 0.00 | 0.02 | 0.12 | 2.340 | 0.285 | 10.97 | 16.7 |
| 3.9 | 5.11 | 5.65 | 5.73 | 0.23 | 0.02 | 0.34 | 1.22 | 1.31 | 1.69 | 0.04 | 0.16 | 0.15 | 2.363 | 0.298 | 11.77 | 17.0 |
| 4.0 | 5.17 | 5.58 | 5.41 | 0.24 | -0.15 | 0.26 | 1.27 | 1.71 | 1.98 | 0.07 | 0.18 | 0.39 | 2.347 | 0.352 | 14.28 | 17.1 |
| 4.1 | 5.17 | 5.42 | 5.12 | 0.19 | -0.24 | 0.05 | 1.34 | 1.73 | 1.71 | 0.10 | 0.00 | 0.41 | 2.314 | 0.343 | 14.27 | 16.6 |
| 4.2 | 5.10 | 5.46 | 5.29 | 0.19 | -0.09 | -0.04 | 1.30 | 1.89 | 1.47 | 0.03 | -0.09 | 0.39 | 2.322 | 0.335 | 14.25 | 16.7 |
| 4.3 | 5.30 | 5.27 | 5.63 | 0.29 | -0.04 | -0.15 | 1.11 | 2.03 | 1.46 | 0.01 | 0.03 | 0.41 | 2.346 | 0.326 | 14.22 | 17.1 |
| 4.4 | 5.70 | 5.17 | 5.91 | 0.35 | -0.15 | -0.33 | 1.32 | 1.99 | 1.81 | 0.08 | 0.09 | 0.42 | 2.392 | 0.357 | 15.94 | 17.8 |
| 4.5 | 5.76 | 5.11 | 5.81 | 0.43 | -0.26 | -0.59 | 1.70 | 1.91 | 2.14 | 0.09 | 0.00 | 0.24 | 2.392 | 0.401 | 18.27 | 18.0 |
| 4.6 | 5.77 | 5.31 | 5.87 | 0.59 | -0.25 | -0.66 | 1.96 | 1.81 | 2.28 | 0.24 | -0.11 | -0.07 | 2.413 | 0.418 | 19.51 | 18.3 |
| 4.7 | 5.68 | 5.59 | 5.77 | 0.61 | -0.23 | -0.57 | 2.27 | 2.05 | 2.73 | 0.57 | -0.18 | -0.41 | 2.432 | 0.483 | 22.99 | 18.9 |
| 4.8 | 5.42 | 5.52 | 5.36 | 0.32 | -0.15 | -0.23 | 2.53 | 2.48 | 2.87 | 0.90 | -0.27 | -0.62 | 2.395 | 0.549 | 26.71 | 19.0 |
| 4.9 | 5.08 | 5.25 | 5.13 | -0.14 | -0.05 | 0.09 | 2.41 | 2.55 | 2.66 | 0.85 | -0.25 | -0.55 | 2.335 | 0.544 | 27.03 | 18.4 |
| 5.0 | 5.27 | 5.18 | 5.24 | -0.27 | -0.08 | 0.26 | 2.21 | 2.55 | 2.48 | 0.56 | -0.22 | -0.40 | 2.344 | 0.515 | 26.11 | 18.3 |
| 5.1 | 5.39 | 5.16 | 5.44 | -0.23 | -0.08 | 0.34 | 2.52 | 2.54 | 2.53 | 0.48 | -0.35 | -0.22 | 2.370 | 0.534 | 27.59 | 18.7 |
| 5.2 | 5.10 | 5.19 | 5.60 | -0.35 | 0.09 | 0.37 | 2.59 | 2.55 | 2.65 | 0.45 | -0.42 | -0.06 | 2.366 | 0.549 | 28.94 | 18.8 |
| 5.3 | 5.12 | 5.32 | 5.68 | -0.40 | 0.25 | 0.29 | 2.37 | 2.54 | 2.91 | 0.27 | -0.37 | 0.13 | 2.382 | 0.547 | 29.37 | 18.9 |
| 5.4 | 5.39 | 5.51 | 5.67 | -0.38 | 0.38 | 0.14 | 2.32 | 2.71 | 2.92 | 0.17 | -0.25 | 0.10 | 2.413 | 0.549 | 30.06 | 19.3 |
| 5.5 | 5.71 | 5.60 | 6.22 | -0.29 | 0.41 | 0.26 | 2.48 | 2.97 | 3.06 | -0.01 | -0.07 | 0.08 | 2.484 | 0.571 | 31.83 | 20.3 |
| 5.6 | 5.94 | 5.63 | 6.42 | -0.05 | 0.30 | 0.23 | 2.86 | 3.27 | 4.08 | 0.01 | 0.06 | 0.40 | 2.539 | 0.670 | 38.05 | 21.7 |
| 5.7 | 5.99 | 5.53 | 5.76 | -0.02 | 0.23 | -0.16 | 3.33 | 3.56 | 4.72 | 0.21 | 0.00 | 0.44 | 2.520 | 0.767 | 44.33 | 22.4 |
| 5.8 | 5.82 | 5.43 | 5.27 | -0.09 | 0.33 | -0.36 | 3.79 | 3.82 | 4.87 | 0.28 | 0.04 | 0.20 | 2.491 | 0.835 | 49.11 | 22.8 |
| 5.9 | 5.46 | 5.21 | 4.80 | -0.19 | 0.29 | -0.32 | 4.08 | 4.00 | 5.02 | 0.39 | 0.21 | -0.14 | 2.441 | 0.894 | 53.48 | 22.8 |
| 6.0 | 5.13 | 5.03 | 4.28 | -0.48 | 0.19 | 0.05 | 4.00 | 4.07 | 4.81 | 0.35 | 0.22 | -0.21 | 2.373 | 0.905 | 55.02 | 22.3 |
| 6.1 | 5.28 | 5.00 | 4.27 | -0.55 | 0.14 | 0.16 | 3.91 | 4.03 | 4.43 | 0.00 | 0.28 | 0.11 | 2.368 | 0.871 | 53.84 | 21.8 |
| 6.2 | 5.37 | 5.13 | 4.53 | -0.36 | 0.01 | -0.05 | 4.22 | 4.20 | 4.44 | -0.12 | 0.26 | 0.25 | 2.408 | 0.890 | 55.90 | 22.4 |
| 6.3 | 5.33 | 5.10 | 4.56 | -0.27 | 0.04 | -0.20 | 4.44 | 4.45 | 4.69 | -0.15 | 0.24 | 0.16 | 2.423 | 0.934 | 59.61 | 23.0 |
| 6.4 | 5.42 | 5.16 | 4.57 | -0.20 | -0.09 | -0.22 | 4.76 | 4.68 | 4.94 | -0.13 | 0.34 | 0.12 | 2.450 | 0.978 | 63.45 | 23.8 |
| 6.5 | 5.31 | 5.19 | 4.39 | -0.18 | -0.25 | -0.33 | 5.31 | 5.12 | 5.25 | -0.16 | 0.21 | 0.03 | 2.467 | 1.059 | 69.80 | 25.0 |
| 6.6 | 4.88 | 4.99 | 4.26 | -0.08 | -0.25 | -0.27 | 5.79 | 5.74 | 5.47 | -0.19 | 0.03 | -0.13 | 2.457 | 1.152 | 77.09 | 26.0 |
| 6.7 | 4.40 | 4.44 | 4.03 | 0.00 | -0.18 | -0.17 | 5.94 | 6.17 | 5.81 | -0.11 | -0.04 | -0.19 | 2.413 | 1.238 | 84.09 | 26.8 |
| 6.8 | 4.14 | 3.93 | 3.67 | -0.03 | -0.11 | -0.03 | 6.08 | 6.45 | 6.16 | 0.00 | -0.12 | -0.13 | 2.374 | 1.312 | 90.40 | 27.5 |
| 6.9 | 3.72 | 3.16 | 3.01 | -0.13 | 0.03 | -0.10 | 6.36 | 6.57 | 6.39 | -0.06 | -0.09 | 0.01 | 2.295 | 1.403 | 98.11 | 28.5 |
| 7.0 | 3.24 | 2.64 | 2.42 | -0.03 | 0.11 | -0.26 | 6.36 | 6.19 | 6.10 | -0.15 | 0.01 | -0.07 | 2.187 | 1.420 | 100.78 | 28.2 |
| 7.1 | 2.91 | 2.51 | 2.30 | 0.05 | 0.05 | -0.20 | 6.42 | 6.03 | 5.90 | -0.07 | 0.21 | -0.30 | 2.146 | 1.425 | 102.57 | 28.0 |
| 7.2 | 2.51 | 2.31 | 2.03 | 0.02 | -0.16 | 0.03 | 6.42 | 6.00 | 5.94 | 0.01 | 0.22 | -0.28 | 2.100 | 1.457 | 106.36 | 28.4 |
| 7.3 | 2.09 | 2.06 | 1.67 | -0.08 | -0.29 | 0.06 | 6.48 | 6.08 | 5.86 | 0.03 | 0.14 | -0.16 | 2.046 | 1.501 | 111.03 | 29.0 |
| 7.4 | 1.53 | 1.61 | 1.34 | -0.09 | -0.40 | 0.08 | 6.36 | 6.03 | 5.64 | -0.14 | -0.06 | -0.10 | 1.960 | 1.533 | 114.95 | 29.5 |
| 7.5 | 1.09 | 1.28 | 1.21 | 0.10 | -0.32 | 0.06 | 6.03 | 5.85 | 5.39 | -0.14 | -0.28 | 0.02 | 1.880 | 1.531 | 116.38 | 29.3 |
| 7.6 | 0.83 | 0.95 | 1.04 | 0.13 | -0.13 | -0.12 | 5.63 | 5.65 | 5.29 | -0.02 | -0.43 | 0.08 | 1.808 | 1.527 | 117.61 | 29.2 |
| 7.7 | 0.80 | 0.72 | 0.85 | 0.12 | 0.16 | -0.23 | 5.31 | 5.34 | 5.08 | 0.02 | -0.38 | -0.07 | 1.745 | 1.502 | 117.19 | 28.7 |
| 7.8 | 0.72 | 0.58 | 0.76 | 0.15 | 0.24 | -0.20 | 5.24 | 5.03 | 4.84 | 0.11 | -0.17 | -0.17 | 1.698 | 1.482 | 117.19 | 28.4 |
| 7.9 | 0.46 | 0.62 | 0.77 | 0.01 | 0.22 | -0.19 | 5.01 | 4.75 | 4.68 | 0.20 | -0.04 | -0.26 | 1.654 | 1.455 | 116.48 | 27.8 |
| 8.0 | 0.47 | 0.66 | 0.73 | -0.05 | 0.15 | -0.10 | 4.71 | 4.71 | 4.61 | 0.10 | 0.04 | -0.38 | 1.634 | 1.432 | 116.08 | 27.3 |
| 8.1 | 0.45 | 0.51 | 0.65 | -0.03 | 0.08 | 0.07 | 4.62 | 4.66 | 4.52 | 0.08 | 0.08 | -0.42 | 1.607 | 1.431 | 117.48 | 27.3 |
| 8.2 | 0.36 | 0.34 | 0.61 | -0.02 | -0.02 | 0.22 | 4.44 | 4.48 | 4.41 | 0.04 | 0.07 | -0.31 | 1.565 | 1.420 | 117.99 | 27.1 |
| 8.3 | 0.38 | 0.32 | 0.57 | 0.03 | -0.08 | 0.22 | 4.29 | 4.24 | 4.34 | 0.09 | -0.03 | -0.19 | 1.538 | 1.394 | 117.30 | 26.6 |
| 8.4 | 0.34 | 0.37 | 0.54 | 0.00 | 0.01 | 0.21 | 4.22 | 4.07 | 4.29 | 0.11 | -0.13 | -0.12 | 1.521 | 1.379 | 117.39 | 26.3 |
| 8.5 | 0.28 | 0.47 | 0.44 | 0.00 | 0.08 | 0.14 | 4.09 | 4.04 | 4.29 | 0.15 | -0.08 | -0.09 | 1.509 | 1.371 | 118.14 | 26.2 |
| 8.6 | 0.27 | 0.40 | 0.33 | -0.07 | 0.09 | 0.15 | 3.96 | 4.07 | 4.16 | 0.17 | -0.04 | -0.16 | 1.485 | 1.368 | 119.25 | 26.2 |
| 8.7 | 0.30 | 0.31 | 0.31 | -0.09 | 0.09 | 0.25 | 3.86 | 3.98 | 4.13 | 0.14 | 0.02 | -0.14 | 1.467 | 1.359 | 119.87 | 26.0 |
| 8.8 | 0.34 | 0.29 | 0.16 | -0.11 | 0.02 | 0.29 | 3.81 | 3.87 | 4.05 | 0.14 | 0.04 | -0.01 | 1.446 | 1.352 | 120.56 | 26.0 |
| 8.9 | 0.34 | 0.32 | 0.17 | -0.15 | 0.00 | 0.22 | 3.82 | 3.84 | 3.93 | 0.13 | -0.04 | 0.10 | 1.440 | 1.342 | 121.02 | 25.7 |
| 9.0 | 0.29 | 0.31 | 0.08 | -0.16 | 0.07 | 0.11 | 3.85 | 3.87 | 3.91 | 0.08 | -0.06 | 0.13 | 1.434 | 1.352 | 123.35 | 26.0 |
| 9.1 | 0.15 | 0.17 | 0.03 | -0.15 | 0.11 | 0.04 | 3.84 | 3.93 | 3.83 | 0.08 | -0.02 | 0.09 | 1.412 | 1.369 | 126.29 | 26.6 |
| 9.2 | 0.03 | 0.00 | -0.05 | -0.18 | 0.10 | 0.02 | 3.72 | 3.86 | 3.81 | 0.06 | 0.05 | 0.03 | 1.376 | 1.379 | 128.59 | 27.1 |
| 9.3 | 0.04 | -0.12 | -0.18 | -0.15 | 0.06 | 0.03 | 3.60 | 3.72 | 3.72 | 0.04 | 0.07 | 0.00 | 1.340 | 1.373 | 129.41 | 27.2 |
| 9.4 | 0.02 | -0.15 | -0.26 | -0.17 | 0.00 | 0.04 | 3.61 | 3.60 | 3.56 | 0.08 | 0.06 | 0.01 | 1.316 | 1.365 | 130.02 | 27.2 |
| 9.5 | -0.11 | -0.22 | -0.23 | -0.23 | -0.02 | 0.02 | 3.59 | 3.51 | 3.44 | 0.05 | 0.00 | 0.00 | 1.291 | 1.361 | 131.08 | 27.3 |
| 9.6 | -0.20 | -0.21 | -0.25 | -0.28 | 0.05 | 0.03 | 3.44 | 3.41 | 3.45 | 0.00 | -0.02 | -0.02 | 1.269 | 1.353 | 131.65 | 27.3 |
| 9.7 | -0.20 | -0.24 | -0.37 | -0.28 | 0.06 | 0.04 | 3.36 | 3.41 | 3.39 | -0.11 | 0.01 | -0.01 | 1.250 | 1.354 | 133.13 | 27.6 |
| 9.8 | -0.24 | -0.34 | -0.45 | -0.19 | 0.06 | 0.01 | 3.30 | 3.36 | 3.26 | -0.19 | 0.02 | -0.03 | 1.220 | 1.354 | 134.49 | 27.9 |
| 9.9 | -0.28 | -0.45 | -0.45 | -0.10 | 0.06 | 0.04 | 3.22 | 3.27 | 3.12 | -0.15 | 0.06 | -0.06 | 1.191 | 1.345 | 134.97 | 28.0 |
| 10.0 | -0.28 | -0.49 | -0.43 | -0.10 | 0.00 | 0.08 | 3.17 | 3.11 | 3.09 | -0.15 | 0.06 | -0.03 | 1.173 | 1.332 | 135.04 | 27.8 |
| 10.1 | -0.34 | -0.48 | -0.50 | -0.05 | 0.01 | 0.06 | 3.18 | 3.05 | 3.07 | -0.16 | 0.02 | 0.00 | 1.159 | 1.337 | 136.83 | 28.1 |
| 10.2 | -0.47 | -0.52 | -0.61 | -0.03 | 0.02 | 0.04 | 3.11 | 2.99 | 2.96 | -0.13 | 0.03 | -0.02 | 1.126 | 1.342 | 138.73 | 28.8 |
| 10.3 | -0.53 | -0.58 | -0.63 | 0.00 | 0.01 | 0.04 | 2.98 | 2.95 | 2.83 | -0.14 | 0.02 | -0.04 | 1.094 | 1.333 | 139.18 | 29.0 |
| 10.4 | -0.53 | -0.67 | -0.64 | 0.04 | 0.02 | 0.07 | 2.90 | 2.87 | 2.72 | -0.09 | 0.03 | -0.05 | 1.068 | 1.325 | 139.65 | 29.2 |
| 10.5 | -0.59 | -0.75 | -0.62 | 0.04 | 0.00 | 0.09 | 2.87 | 2.74 | 2.65 | -0.06 | 0.03 | -0.02 | 1.043 | 1.320 | 140.44 | 29.5 |
| 10.6 | -0.69 | -0.79 | -0.66 | 0.04 | -0.01 | 0.06 | 2.77 | 2.60 | 2.64 | -0.01 | 0.01 | -0.01 | 1.012 | 1.319 | 141.70 | 30.1 |
| 10.7 | -0.74 | -0.81 | -0.78 | -0.01 | 0.02 | 0.07 | 2.62 | 2.47 | 2.54 | 0.02 | -0.01 | -0.05 | 0.971 | 1.310 | 142.06 | 30.7 |
| 10.8 | -0.75 | -0.83 | -0.78 | -0.07 | 0.03 | 0.12 | 2.53 | 2.33 | 2.37 | 0.00 | 0.03 | -0.03 | 0.934 | 1.289 | 141.14 | 30.9 |
| 10.9 | -0.80 | -0.79 | -0.79 | -0.07 | 0.01 | 0.12 | 2.39 | 2.17 | 2.28 | -0.06 | 0.02 | 0.02 | 0.900 | 1.266 | 139.88 | 31.0 |
| 11.0 | -0.76 | -0.72 | -0.78 | -0.03 | 0.03 | 0.08 | 2.24 | 2.09 | 2.13 | -0.08 | 0.01 | 0.04 | 0.875 | 1.232 | 137.39 | 30.5 |
| 11.1 | -0.71 | -0.71 | -0.74 | 0.01 | 0.04 | 0.07 | 2.18 | 2.02 | 2.05 | -0.05 | 0.04 | 0.02 | 0.862 | 1.210 | 136.10 | 30.1 |
| 11.2 | -0.72 | -0.67 | -0.73 | -0.01 | 0.02 | 0.09 | 2.13 | 1.94 | 1.95 | -0.02 | 0.04 | 0.03 | 0.843 | 1.190 | 135.07 | 30.0 |
| 11.3 | -0.75 | -0.65 | -0.68 | -0.03 | 0.02 | 0.06 | 2.04 | 1.87 | 1.86 | -0.02 | 0.04 | 0.05 | 0.823 | 1.170 | 134.03 | 29.9 |
| 11.4 | -0.74 | -0.63 | -0.63 | -0.03 | 0.03 | 0.04 | 1.91 | 1.79 | 1.79 | -0.04 | 0.06 | 0.03 | 0.800 | 1.145 | 132.28 | 29.7 |
| 11.5 | -0.68 | -0.58 | -0.60 | -0.02 | 0.00 | 0.05 | 1.81 | 1.70 | 1.73 | -0.03 | 0.06 | 0.02 | 0.785 | 1.112 | 129.58 | 29.0 |
| 11.6 | -0.62 | -0.52 | -0.54 | -0.02 | -0.01 | 0.04 | 1.77 | 1.66 | 1.66 | -0.05 | 0.05 | 0.01 | 0.783 | 1.084 | 127.43 | 28.1 |
| 11.7 | -0.63 | -0.49 | -0.50 | 0.00 | -0.01 | 0.06 | 1.72 | 1.62 | 1.64 | -0.03 | 0.04 | 0.00 | 0.777 | 1.069 | 126.74 | 27.7 |
| 11.8 | -0.62 | -0.45 | -0.48 | -0.03 | 0.00 | 0.09 | 1.64 | 1.57 | 1.60 | -0.02 | 0.04 | 0.02 | 0.764 | 1.049 | 125.45 | 27.5 |
| 11.9 | -0.57 | -0.41 | -0.45 | -0.03 | 0.01 | 0.09 | 1.53 | 1.54 | 1.56 | -0.04 | 0.06 | 0.05 | 0.756 | 1.022 | 123.23 | 26.9 |
| 12.0 | -0.48 | -0.38 | -0.41 | -0.02 | 0.00 | 0.07 | 1.50 | 1.51 | 1.54 | -0.04 | 0.07 | 0.08 | 0.759 | 0.999 | 121.49 | 25.9 |
| 12.1 | -0.45 | -0.33 | -0.40 | -0.02 | -0.04 | 0.03 | 1.48 | 1.49 | 1.53 | -0.03 | 0.09 | 0.09 | 0.761 | 0.987 | 120.98 | 25.3 |
| 12.2 | -0.41 | -0.32 | -0.43 | -0.04 | -0.06 | 0.00 | 1.46 | 1.50 | 1.50 | -0.04 | 0.06 | 0.06 | 0.758 | 0.980 | 121.13 | 25.2 |
| 12.3 | -0.41 | -0.33 | -0.41 | -0.03 | -0.06 | 0.01 | 1.44 | 1.48 | 1.41 | -0.07 | 0.04 | 0.02 | 0.746 | 0.967 | 120.61 | 25.2 |
| 12.4 | -0.38 | -0.34 | -0.35 | 0.00 | -0.07 | 0.04 | 1.39 | 1.45 | 1.38 | -0.08 | 0.04 | 0.03 | 0.741 | 0.950 | 119.46 | 24.7 |
| 12.5 | -0.35 | -0.33 | -0.33 | 0.02 | -0.08 | 0.04 | 1.38 | 1.39 | 1.38 | -0.06 | 0.01 | 0.05 | 0.737 | 0.938 | 118.81 | 24.4 |
| 12.6 | -0.36 | -0.29 | -0.33 | 0.03 | -0.05 | 0.04 | 1.36 | 1.36 | 1.35 | -0.04 | 0.00 | 0.05 | 0.730 | 0.928 | 118.53 | 24.3 |
| 12.7 | -0.35 | -0.28 | -0.31 | 0.01 | -0.05 | 0.04 | 1.30 | 1.34 | 1.30 | -0.02 | 0.01 | 0.06 | 0.720 | 0.912 | 117.44 | 24.1 |
| 12.8 | -0.30 | -0.27 | -0.28 | 0.01 | -0.07 | 0.02 | 1.26 | 1.31 | 1.29 | -0.03 | -0.01 | 0.06 | 0.720 | 0.896 | 116.29 | 23.5 |
| 12.9 | -0.28 | -0.26 | -0.28 | 0.00 | -0.05 | 0.02 | 1.26 | 1.28 | 1.27 | -0.03 | -0.03 | 0.06 | 0.716 | 0.888 | 116.10 | 23.3 |
| 13.0 | -0.28 | -0.24 | -0.26 | 0.01 | -0.04 | 0.02 | 1.25 | 1.26 | 1.24 | -0.03 | -0.02 | 0.07 | 0.714 | 0.878 | 115.63 | 23.0 |
| 13.1 | -0.29 | -0.26 | -0.27 | 0.00 | -0.04 | -0.01 | 1.22 | 1.25 | 1.23 | -0.04 | -0.03 | 0.07 | 0.705 | 0.876 | 116.35 | 23.3 |
| 13.5 | -0.23 | -0.18 | -0.23 | 0.01 | -0.02 | -0.04 | 1.09 | 1.07 | 1.09 | -0.01 | -0.04 | 0.02 | 0.669 | 0.812 | 111.05 | 22.3 |
| 14.0 | -0.14 | -0.13 | -0.12 | 0.01 | 0.03 | 0.00 | 0.91 | 0.96 | 0.92 | -0.02 | -0.03 | 0.02 | 0.636 | 0.733 | 104.00 | 20.8 |
| 14.5 | -0.03 | -0.02 | -0.01 | 0.02 | 0.02 | 0.02 | 0.79 | 0.80 | 0.80 | -0.01 | -0.01 | 0.01 | 0.623 | 0.639 | 93.85 | 18.1 |
| 15.0 | 0.12 | 0.14 | 0.12 | -0.02 | 0.00 | 0.01 | 0.77 | 0.81 | 0.81 | 0.04 | -0.02 | -0.04 | 0.682 | 0.583 | 88.66 | 13.9 |
| 15.5 | 0.21 | 0.22 | 0.20 | -0.04 | 0.02 | 0.04 | 0.63 | 0.61 | 0.62 | 0.00 | 0.01 | 0.02 | 0.656 | 0.472 | 74.15 | 11.6 |
| 16.0 | 0.55 | 0.61 | 0.60 | -0.02 | -0.04 | 0.07 | 0.78 | 0.77 | 0.80 | -0.06 | 0.02 | 0.08 | 0.884 | 0.442 | 71.64 | 5.6 |
| 16.5 | 0.44 | 0.48 | 0.26 | 0.02 | 0.02 | -0.17 | 1.06 | 1.19 | 1.16 | 0.00 | -0.02 | 0.15 | 0.893 | 0.635 | 106.20 | 10.5 |
| 17.0 | 0.25 | 0.11 | 0.15 | -0.03 | 0.00 | -0.08 | 1.09 | 1.19 | 1.03 | 0.02 | -0.04 | -0.07 | 0.802 | 0.689 | 118.72 | 13.9 |
| 17.5 | -0.07 | -0.17 | 0.05 | 0.06 | 0.06 | 0.00 | 1.13 | 1.02 | 1.00 | -0.05 | -0.04 | -0.07 | 0.702 | 0.747 | 132.52 | 18.7 |
| 18.0 | -0.27 | -0.22 | -0.21 | 0.01 | 0.00 | 0.00 | 0.72 | 0.65 | 0.74 | -0.02 | 0.08 | 0.02 | 0.504 | 0.698 | 127.35 | 26.8 |
| 18.5 | -0.07 | -0.04 | -0.04 | 0.01 | -0.01 | 0.00 | 0.45 | 0.45 | 0.47 | 0.00 | 0.01 | -0.01 | 0.453 | 0.505 | 94.73 | 23.4 |
| 19.0 | 0.03 | 0.04 | 0.04 | 0.01 | -0.01 | 0.01 | 0.41 | 0.38 | 0.42 | 0.01 | 0.01 | 0.01 | 0.472 | 0.428 | 82.51 | 19.7 |
| 19.5 | 0.15 | 0.16 | 0.14 | 0.00 | 0.00 | -0.01 | 0.34 | 0.33 | 0.34 | 0.00 | 0.01 | 0.00 | 0.510 | 0.328 | 64.87 | 14.6 |
| 20.0 | 0.21 | 0.22 | 0.21 | 0.00 | -0.01 | 0.00 | 0.34 | 0.35 | 0.34 | 0.00 | 0.00 | 0.01 | 0.557 | 0.306 | 62.10 | 11.5 |
| 20.5 | 0.23 | 0.21 | 0.22 | 0.00 | 0.00 | -0.01 | 0.31 | 0.31 | 0.30 | -0.01 | 0.00 | -0.01 | 0.545 | 0.279 | 57.87 | 11.5 |
| 21.0 | 0.25 | 0.27 | 0.27 | 0.00 | 0.00 | 0.00 | 0.29 | 0.27 | 0.27 | -0.01 | 0.01 | -0.01 | 0.567 | 0.244 | 51.97 | 9.8 |
| 21.5 | 0.29 | 0.29 | 0.29 | 0.00 | -0.01 | 0.00 | 0.22 | 0.22 | 0.22 | 0.00 | 0.00 | 0.00 | 0.570 | 0.194 | 42.31 | 8.9 |
| 22.0 | 0.34 | 0.35 | 0.34 | 0.00 | 0.00 | 0.00 | 0.19 | 0.18 | 0.19 | -0.01 | 0.00 | 0.00 | 0.605 | 0.156 | 34.68 | 6.9 |
| 22.5 | 0.38 | 0.38 | 0.38 | 0.01 | 0.00 | 0.00 | 0.18 | 0.19 | 0.17 | 0.00 | 0.00 | 0.00 | 0.635 | 0.141 | 32.04 | 5.7 |
| 23.0 | 0.41 | 0.41 | 0.41 | 0.00 | 0.00 | 0.00 | 0.16 | 0.17 | 0.16 | 0.00 | 0.00 | 0.00 | 0.654 | 0.127 | 29.50 | 4.9 |
| 23.5 | 0.43 | 0.44 | 0.44 | 0.00 | 0.00 | 0.00 | 0.15 | 0.15 | 0.15 | 0.00 | 0.00 | 0.00 | 0.670 | 0.112 | 26.73 | 4.3 |
| 24.0 | 0.46 | 0.46 | 0.46 | 0.00 | 0.00 | 0.00 | 0.13 | 0.13 | 0.13 | 0.00 | 0.00 | 0.00 | 0.686 | 0.096 | 23.30 | 3.8 |
| 24.5 | 0.49 | 0.49 | 0.49 | 0.00 | 0.00 | 0.00 | 0.12 | 0.12 | 0.12 | 0.00 | 0.00 | 0.00 | 0.704 | 0.083 | 20.63 | 3.3 |

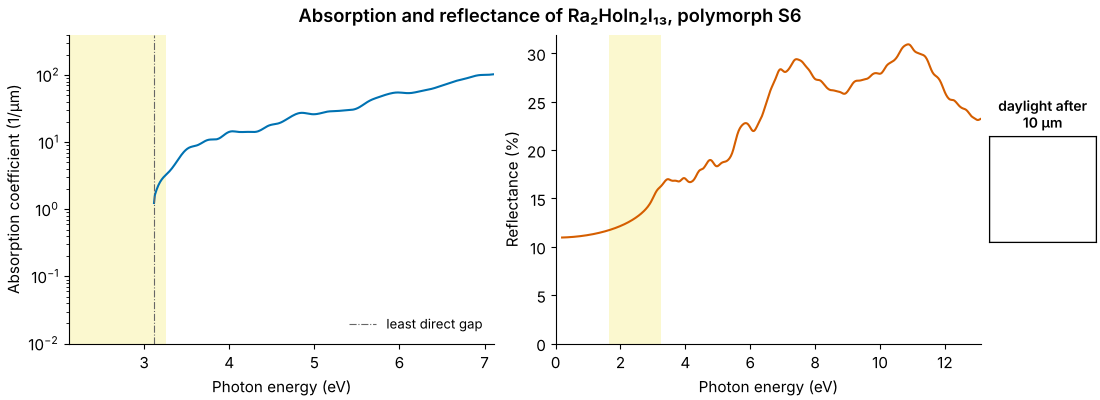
The absorption coefficient of the mean permittivity (left), and the reflectance face on as a mean over polarisations, smoothed by 0.05 eV (middle), moved up by 0.57 eV to HSE06's gap. Yellow marks the visible range. The square is the colour of daylight after 10 µm of the crystal, with no loss to reflection.

Daylight that has passed 10 µm of the crystal has the CIELAB coordinates L* 100, a* 0, b* 0, which is colourless. With no shift it has L* 98, a* -26, b* 108, which is yellow. Daylight and the eye are the CIE's standards, D65 and the observer of 1931. Excitons, which are left out, absorb below the gap, and so could colour it.

These are the most prominent peaks of the mean ε₂ between bands below 13 eV, after smoothing by 0.1 eV. The shares are those of the transitions within 0.25 eV of each, by the shells on which they start and end.

| Energy (eV) | ε₂ | Largest shares |
| --- | --- | --- |
| 6.92 | 6.29 | I p → Ra d 25%, I p → Ho d 16% and I p → I p 14% |

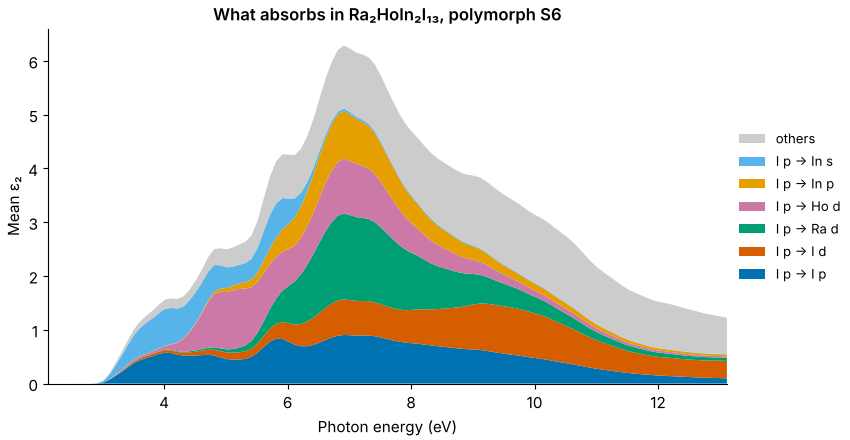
The mean ε₂, moved up by 0.57 eV to HSE06's gap, smoothed by 0.1 eV and split by the shells on which its transitions start and end. The shares are those at the coarser mesh's points, by the states' weights in the atoms' spheres.

#### Energy loss and films

A fast electron loses energy in proportion to −Im(1/ε), which peaks at a plasmon, where ε₁ passes through zero. A peak at which ε₁ stays far from zero comes from transitions between bands, and the main plasmon can lie above the range shown. Local fields, which are left out, move such peaks, and transitions above 30 eV count here only by their static part.

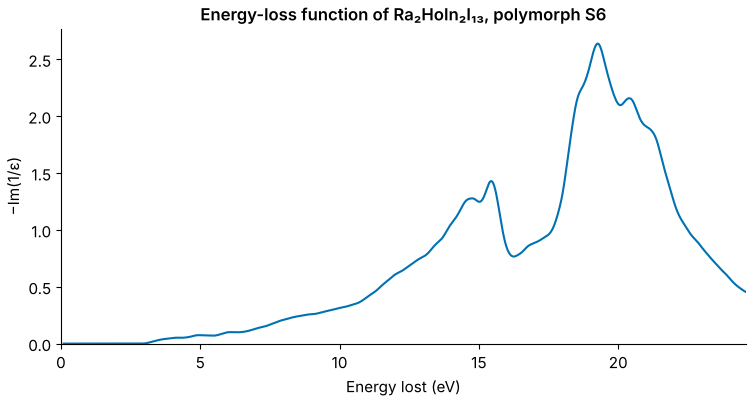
The loss function of the mean permittivity, as fast electrons would see it at small angles, moved up by 0.57 eV to HSE06's gap, smoothed by 0.1 eV.

| Peak (eV) | −Im(1/ε) | ε₁ there | ε₂ there |
| --- | --- | --- | --- |
| 15.44 | 1.43 | 0.17 | 0.64 |
| 19.26 | 2.64 | 0.09 | 0.35 |

A free-standing film of thickness d passes the share |(1 − r²) e^(iδ) / (1 − r² e^(2iδ))|² of the light, with r = (√ε − 1)/(√ε + 1) and δ = 2π √ε d/λ. The table gives it in %, for the mean permittivity.

| Wavelength (nm) | 50 nm | 200 nm | 1000 nm |
| --- | --- | --- | --- |
| 193 | 2.6 | 0.0 | 0.0 |
| 248 | 21.1 | 0.4 | 0.0 |
| 355 | 43.5 | 14.5 | 0.0 |
| 405 | 54.6 | 67.0 | 58.8 |
| 486 | 59.6 | 75.6 | 82.4 |
| 589 | 66.0 | 62.7 | 97.2 |
| 656 | 69.8 | 75.6 | 72.8 |
| 1064 | 84.7 | 78.4 | 81.7 |
| 1550 | 91.9 | 64.0 | 65.5 |
| 2500 | 96.7 | 71.7 | 66.3 |

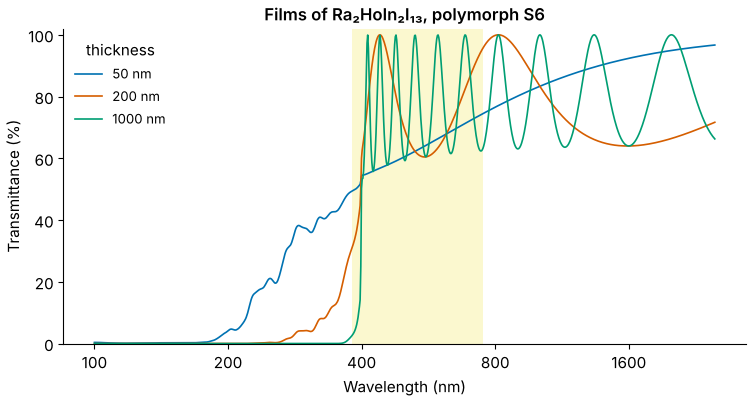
The transmittance of free-standing films of fine grains, with their interference fringes, moved up by 0.57 eV to HSE06's gap. Yellow marks the visible range.

#### Refractive index

Under the gap the principal indices are the roots of the tensor's eigenvalues, and the birefringence is the greatest less the least. The lattice's part, which lowers the index in the infrared, is left out.

| Wavelength (nm) | Least | Middle | Greatest | Mean | Birefringence |
| --- | --- | --- | --- | --- | --- |
| 486 | 2.108 | 2.147 | 2.170 | 2.142 | 0.061 |
| 589 | 2.051 | 2.088 | 2.105 | 2.081 | 0.053 |
| 656 | 2.032 | 2.067 | 2.083 | 2.061 | 0.051 |
| 1064 | 1.988 | 2.021 | 2.034 | 2.014 | 0.046 |
| 1550 | 1.975 | 2.007 | 2.020 | 2.001 | 0.044 |
| 2500 | 1.969 | 2.000 | 2.012 | 1.994 | 0.044 |
| 5000 | 1.966 | 1.997 | 2.009 | 1.990 | 0.043 |

The Abbe number is (n₅₈₉ − 1)/(n₄₈₆ − n₆₅₆) = 1.0813/0.08097 = 13. Infrared phonons and excitons, which are missing, would both lower it.

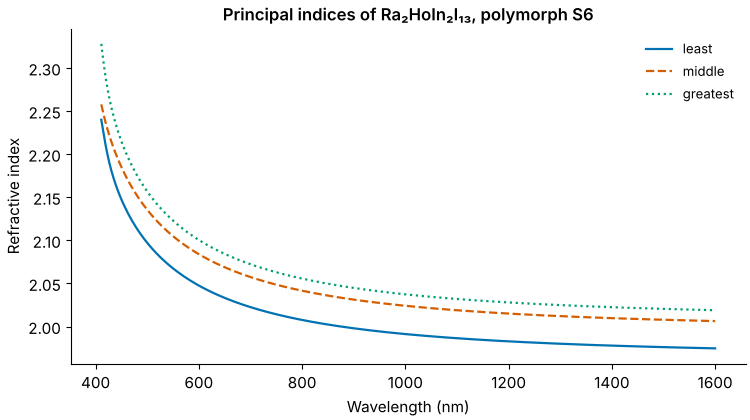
The three principal refractive indices where the crystal doesn't absorb by direct transitions, moved up by 0.57 eV to HSE06's gap. The lattice's part is left out.

Up to 2.34 eV the mean permittivity fits Sellmeier's form n² = 2.3921 + 1.5658 λ²/(λ² − 0.06703), with λ in µm, and misses by 3.5e-04 as a root mean square. From it come the group index, n − λ dn/dλ, and the dispersion of the group velocity, λ³/(2πc²) d²n/dλ². The lattice's part, which turns the dispersion negative in the infrared, is left out.

| Wavelength (nm) | Index | Group index | Dispersion (fs²/mm) |
| --- | --- | --- | --- |
| 589 | 2.082 | 2.305 | 897 |
| 656 | 2.061 | 2.227 | 706 |
| 1064 | 2.014 | 2.066 | 316 |
| 1550 | 2.001 | 2.024 | 197 |
| 2500 | 1.994 | 2.002 | 116 |

#### Excitons

The gap is indirect, so this is the exciton between the two band edges, and not the one that light makes directly. The band structure's run gave the edges' curvatures along x, y and z, as inverse masses in units of the free electron's: 0.357, 0.241, 0.388 for holes and 0.892, 1.239, 0.619 for electrons. Their means are 0.329 and 0.917, so the reduced mass is μ = 1/(0.329 + 0.917) = 0.803. With the electronic permittivity ε = 3.96, the hydrogen model binds an exciton by 13.606 eV × μ/ε² = 698 meV, at a radius of 0.529 Å × ε/μ = 2.6 Å. That radius is under 8 Å, the least at which the model is trusted here, so the number only says that the exciton is tightly bound.

#### As a solar absorber

A film of thickness d with a mirror behind it absorbs the share 1 − exp(−2αd) of each energy in the standard spectrum AM1.5G (ASTM G173, 1000 W/m²), which gives its short-circuit current J. Its dark current is taken as the emission of a perfect absorber with its gap of 3.1150 eV, without spin–orbit coupling, at 300 K: J₀ = 2πq (kT)³ (x² + 2x + 2) exp(−x)/(h³c²) = 1.89e-46 mA/cm², with q the electron's charge and x the gap over kT. So a weak edge lowers the current, and isn't allowed to raise the open-circuit voltage, V = kT ln(J/J₀ + 1)/q. The efficiency is the greatest power on the diode's curve, J × V × the fill factor, over the sunlight's. All the sunlight above the gap would give 1.3 mA/cm² and 3.3%, which is Shockley and Queisser's limit. Defects, reflection and transport are left out.

| Thickness (nm) | J (mA/cm²) | Share of the light above the gap (%) | V (V) | Fill factor | Efficiency (%) |
| --- | --- | --- | --- | --- | --- |
| 50 | 0.54 | 42 | 2.706 | 0.946 | 1.4 |
| 100 | 0.82 | 63 | 2.717 | 0.947 | 2.1 |
| 200 | 1.06 | 82 | 2.723 | 0.947 | 2.7 |
| 500 | 1.25 | 96 | 2.727 | 0.947 | 3.2 |
| 1000 | 1.28 | 99 | 2.728 | 0.947 | 3.3 |
| 2000 | 1.29 | 100 | 2.728 | 0.947 | 3.3 |
| 5000 | 1.29 | 100 | 2.728 | 0.947 | 3.3 |

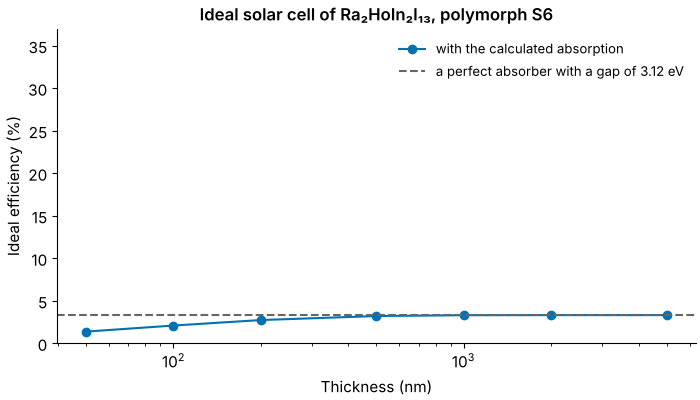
An ideal solar cell's efficiency against the film's thickness, with two passes of the light and a perfect absorber's dark current.

#### Error bars

Each value was found again from the coarser mesh's spectrum, and with the gap raised by its own error bar. Its error bar is the root of the sum of the two changes' squares. That covers the sampling of the Brillouin zone alone. The last column has each value with r²SCAN+rVV10's own gap, and so shows how much it hangs on the functional. Neither covers excitons, local fields or the lattice's motion.

|  | Finer mesh | Coarser mesh | Gap raised by its error bar | ± | With no shift |
| --- | --- | --- | --- | --- | --- |
| Mean electronic permittivity after the shift | 3.958 | 4.049 | 3.953 | 0.092 | 4.221 |
| Least principal permittivity | 3.860 | 3.977 | 3.855 | 0.118 | 4.109 |
| Greatest principal permittivity | 4.031 | 4.122 | 4.026 | 0.091 | 4.306 |
| Mean index at 589 nm | 2.0813 | 2.1180 | 2.0794 | 0.0368 | 2.1952 |
| Birefringence at 589 nm without local fields | 0.0534 | 0.0475 | 0.0532 | 0.0059 | 0.0660 |
| Abbe number | 13.4 | 11.0 | 13.5 | 2.4 | – |
| Energy at which absorption first reaches 1 per µm (eV) | 3.116 | 3.116 | 3.132 | 0.016 | 2.555 |
| Absorption 0.5 eV above the least direct gap (1/µm) | 8.94 | 11.21 | 8.97 | 2.27 | 7.46 |
| Absorption 1 eV above the least direct gap (1/µm) | 14.21 | 11.84 | 14.25 | 2.37 | 12.14 |
| Ideal solar efficiency of a 500 nm film (%) | 3.21 | 3.33 | 3.13 | 0.14 | 11.01 |
| Ideal solar efficiency of a 2 µm film (%) | 3.33 | 3.33 | 3.24 | 0.08 | 11.61 |
| Solar limit of a perfect absorber with the same gap (%) | 3.34 | 3.34 | 3.25 | 0.09 | 11.63 |
| Reflectance at 589 nm (%) | 12.31 | 12.86 | 12.29 | 0.54 | 13.99 |

The error bar of HSE06's gaps is the 0.0118 eV between its two meshes, and covers the mesh alone.

#### Limits

The shift rests on HSE06. Another hybrid can give another gap, which the error bars don't cover.

The exciton's radius is too small for the hydrogen model, so its binding is only a rough size.

Local fields differ between the axes, so they can change the birefringence by far more than its error bar here. A self-consistent response to a field includes them, and this spectrum doesn't.

Gaussians at a few k-points give the absorption just above the edge as separate bumps, and what they spill under the least direct gap is cut from ε₂ but kept in ε₁. So the onset and any thin film's efficiency are rough.

```

that is more than the sum rule allowed for, which gave no true bound
local fields are still left out, and the other values, tables and pictures keep the first bands
wall time: 5398 s on 16 CPU cores (AMD EPYC)
```

Further known sources of error: the limited number of empty bands.

## Carrier masses of Ra2HoIn2I13 (S6)

The bands are VASP's, in r²SCAN, with a Hubbard U where the polymorph has one.

The values are those of state S6, which stands for the polymorph.

### The bands

The cell, in Å, is the one relaxed in r²SCAN+rVV10, with 54 atoms. Tensors below are in its Cartesian frame, directions in square brackets are the nearest short multiples of its vectors, within 8°, and k-points are fractions of its reciprocal vectors.

```
   11.3536     0.0000     0.0000
   -2.2773    11.1545     0.0000
   -1.3155    -0.5915    20.1231
```

The density was found in r²SCAN without spin–orbit coupling, in VASP, with plane waves to 500 eV on a 3×3×2 mesh. rVV10, which serves the forces, is left out.

VASP printed these iterations, with the energy, its change and the residuals:

```
       N       E                     dE             d eps       ncg     rms          rms(c)
DAV:   1    -0.164940050028E+04   -0.16494E+04   -0.12367E+01  9075   0.122E+01    0.709E+00
DAV:   2    -0.164943645673E+04   -0.35956E-01   -0.14389E+00 10800   0.859E+00    0.545E+00
DAV:   3    -0.164942272929E+04    0.13727E-01   -0.24555E-01 10800   0.296E+00    0.293E+00
DAV:   4    -0.164942385099E+04   -0.11217E-02   -0.74207E-02 10785   0.167E+00    0.998E-01
DAV:   5    -0.164942495513E+04   -0.11041E-02   -0.19252E-02 10665   0.899E-01    0.866E-01
DAV:   6    -0.164942502730E+04   -0.72168E-04   -0.28663E-03  7695   0.317E-01    0.491E-01
DAV:   7    -0.164942504561E+04   -0.18315E-04   -0.22323E-03  7155   0.231E-01    0.759E-02
DAV:   8    -0.164942508382E+04   -0.38202E-04   -0.49190E-04  4950   0.178E-01    0.382E-02
DAV:   9    -0.164942510470E+04   -0.20889E-04   -0.25247E-04  4950   0.170E-01    0.106E-02
DAV:  10    -0.164942511616E+04   -0.11451E-04   -0.14306E-04  4905   0.132E-01    0.128E-02
DAV:  11    -0.164942512357E+04   -0.74106E-05   -0.82252E-05  4635   0.105E-01
   1 F= -.16494251E+04 E0= -.16494251E+04  d E =-.204831E-16
```

Transport needs the bands' slopes within a few kT of each edge, which a uniform mesh smooths over where a valley is narrow. So the levels were found on a 4×4×2 mesh. It wasn't refined, though some bands bend sharply, so a light valley may come out too heavy. The mesh has 20 distinct k-points. 54 valence and 8 conduction bands come within 1.2 eV of the edges, and BoltzTraP2 fitted each by a Fourier series that reaches 82 Å in real space. The density, the levels and the fit took 15817 s on 60 CPUs (AMD EPYC).

These are the levels in eV that VASP returned at those k-points, beginning with the nearest to either edge. V1 is the highest valence level and C1 the lowest conduction level.

| k | V3 | V2 | V1 | C1 | C2 | C3 |
| --- | --- | --- | --- | --- | --- | --- |
| (0.5, 0, 0) | 0.8388 | 0.8830 | 0.9236 | 3.5624 | 3.5806 | 3.7090 |
| (0, 0, 0) | 0.8612 | 0.8930 | 0.9219 | 3.4873 | 3.5454 | 3.6920 |
| (0, 0, 0.5) | 0.8541 | 0.8802 | 0.9220 | 3.5155 | 3.5334 | 3.6919 |
| (0.25, 0.25, 0.5) | 0.8587 | 0.8766 | 0.9163 | 3.5814 | 3.6156 | 3.7334 |
| (0, 0.25, 0.5) | 0.8629 | 0.8712 | 0.9155 | 3.5669 | 3.5839 | 3.7289 |
| (0, 0.25, 0) | 0.8486 | 0.8834 | 0.9126 | 3.5591 | 3.5825 | 3.7267 |
| (0.25, 0.25, 0) | 0.8323 | 0.8966 | 0.9112 | 3.5884 | 3.6054 | 3.7280 |
| (0.5, 0.25, 0) | 0.8440 | 0.8683 | 0.9097 | 3.5907 | 3.6106 | 3.7309 |
| (0, 0.5, 0.5) | 0.8631 | 0.8720 | 0.9092 | 3.6100 | 3.6466 | 3.7626 |
| (0.25, −0.25, 0) | 0.8402 | 0.8608 | 0.9082 | 3.5748 | 3.5804 | 3.7290 |
| (0.25, 0.5, 0) | 0.8344 | 0.8686 | 0.9076 | 3.6195 | 3.6385 | 3.7577 |
| (0, 0.5, 0) | 0.8288 | 0.8923 | 0.9064 | 3.6172 | 3.6341 | 3.7586 |
| (0.25, 0, 0.5) | 0.8569 | 0.8890 | 0.9052 | 3.5368 | 3.5619 | 3.7035 |
| (0.25, −0.25, 0.5) | 0.8303 | 0.8669 | 0.9051 | 3.5717 | 3.5854 | 3.7309 |
| (0.25, 0.5, 0.5) | 0.8467 | 0.8653 | 0.9042 | 3.6122 | 3.6466 | 3.7586 |
| (0.25, 0, 0) | 0.8394 | 0.8993 | 0.9011 | 3.5341 | 3.5589 | 3.7001 |
| (0.5, 0.25, 0.5) | 0.8375 | 0.8804 | 0.8981 | 3.5847 | 3.6135 | 3.7348 |
| (0.5, 0, 0.5) | 0.8468 | 0.8963 | 0.8965 | 3.5554 | 3.5849 | 3.7145 |
| (0.5, 0.5, 0) | 0.8243 | 0.8533 | 0.8965 | 3.6191 | 3.6449 | 3.7533 |
| (0.5, 0.5, 0.5) | 0.8435 | 0.8623 | 0.8852 | 3.6132 | 3.6485 | 3.7534 |

BoltzTraP2 returned 0.9235 eV for the valence band's top and 3.4873 eV for the conduction band's bottom. Their difference is a gap of 2.564 eV, against 2.550 eV in the run that relaxed the cell, which had rVV10 and other settings. The gap is left as it is, with no hybrid's correction.

A series can swing between its points, so 32 further k-points beside the edges were calculated and kept out of the fit:

| k | V1 calculated | V1 fitted | C1 calculated | C1 fitted |
| --- | --- | --- | --- | --- |
| (−0.018, −0.011, 0.014) | 0.9217 | 0.9215 | 3.4880 | 3.4881 |
| (−0.013, 0.028, −0.079) | 0.9208 | 0.9214 | 3.4898 | 3.4907 |
| (0.048, −0.071, −0.048) | 0.9155 | 0.9197 | 3.4956 | 3.4977 |
| (0.088, 0.057, −0.205) | 0.9195 | 0.9161 | 3.5123 | 3.5097 |
| (−0.018, −0.011, −0.486) | 0.9220 | 0.9218 | 3.5155 | 3.5157 |
| (−0.013, 0.028, 0.421) | 0.9217 | 0.9216 | 3.5138 | 3.5147 |
| (0.048, −0.071, 0.452) | 0.9180 | 0.9203 | 3.5201 | 3.5202 |
| (0.088, 0.057, 0.295) | 0.9213 | 0.9167 | 3.5111 | 3.5172 |
| (−0.018, 0.239, −0.486) | 0.9149 | 0.9157 | 3.5642 | 3.5630 |
| (−0.013, 0.278, 0.421) | 0.9128 | 0.9141 | 3.5726 | 3.5747 |
| (0.048, 0.179, 0.452) | 0.9204 | 0.9176 | 3.5459 | 3.5474 |
| (0.088, 0.307, 0.295) | 0.9144 | 0.9134 | 3.5838 | 3.5872 |
| (0.232, −0.011, 0.014) | 0.9005 | 0.9015 | 3.5286 | 3.5298 |
| (0.237, 0.028, −0.079) | 0.9055 | 0.9020 | 3.5364 | 3.5331 |
| (0.298, −0.071, −0.048) | 0.9081 | 0.9024 | 3.5462 | 3.5444 |
| (0.338, 0.057, −0.205) | 0.9159 | 0.9061 | 3.5562 | 3.5530 |
| (0.232, −0.011, −0.486) | 0.9054 | 0.9062 | 3.5347 | 3.5340 |
| (0.237, 0.028, 0.421) | 0.9073 | 0.9070 | 3.5348 | 3.5371 |
| (0.298, −0.071, 0.452) | 0.8976 | 0.9018 | 3.5427 | 3.5446 |
| (0.338, 0.057, 0.295) | 0.9010 | 0.9069 | 3.5513 | 3.5533 |
| (0.232, 0.239, −0.486) | 0.9176 | 0.9167 | 3.5777 | 3.5777 |
| (0.237, 0.278, 0.421) | 0.9162 | 0.9164 | 3.5871 | 3.5879 |
| (0.298, 0.179, 0.452) | 0.9139 | 0.9124 | 3.5680 | 3.5688 |
| (0.338, 0.307, 0.295) | 0.9093 | 0.9101 | 3.5989 | 3.5990 |
| (0.482, −0.011, 0.014) | 0.9232 | 0.9231 | 3.5623 | 3.5622 |
| (0.487, 0.028, −0.079) | 0.9225 | 0.9213 | 3.5623 | 3.5624 |
| (−0.452, −0.071, −0.048) | 0.9214 | 0.9205 | 3.5651 | 3.5650 |
| (−0.412, 0.057, −0.205) | 0.9101 | 0.9094 | 3.5564 | 3.5578 |
| (0.482, −0.011, −0.486) | 0.8982 | 0.8966 | 3.5553 | 3.5553 |
| (0.487, 0.028, 0.421) | 0.9013 | 0.8985 | 3.5562 | 3.5564 |
| (−0.452, −0.071, 0.452) | 0.9039 | 0.8994 | 3.5584 | 3.5585 |
| (−0.412, 0.057, 0.295) | 0.9135 | 0.9026 | 3.5561 | 3.5556 |

Over all the bands, weighted by how near each level is to its edge, the root mean square miss is 3.8 meV. The series doesn't overshoot the calculated edges.

### Valleys and band edges

A valley is a minimum of a band's distance from the gap. Minima with a barrier of under 15 meV between them count as one valley, which is placed at a point of symmetry if it holds one, and its depth is that of its lowest point. These lie within 0.3 eV of their edge. Copies are those that symmetry makes, less any that are joined in that way, and more copies or bands hold more carriers at the same energy.

| Carriers | k | Depth (eV) | Copies | Bands |
| --- | --- | --- | --- | --- |
| holes | (0.5, 0, 0) | 0.000 | 1 | 1 |
| holes | (0.5, 0, 0.5) | 0.021 | 1 | 1 |
| holes | (0, 0, 0) | 0.091 | 1 | 1 |
| holes | (0.5, 0, 0.5) | 0.122 | 1 | 1 |
| holes | (0, 0, 0) | 0.131 | 1 | 1 |
| holes | (0, 0, 0) | 0.146 | 1 | 1 |
| holes | (0, 0, 0) | 0.201 | 1 | 1 |
| holes | (0.5, 0, 0.5) | 0.218 | 1 | 1 |
| holes | (0.5, 0, 0.5) | 0.269 | 1 | 1 |
| electrons | (0, 0, 0) | 0.000 | 1 | 1 |
| electrons | (0, 0, 0.5) | 0.046 | 1 | 1 |
| electrons | (0, 0, 0.5) | 0.205 | 1 | 1 |

The highest valence band is 0.04 eV wide among the calculated points, and the lowest conduction band 0.13 eV.

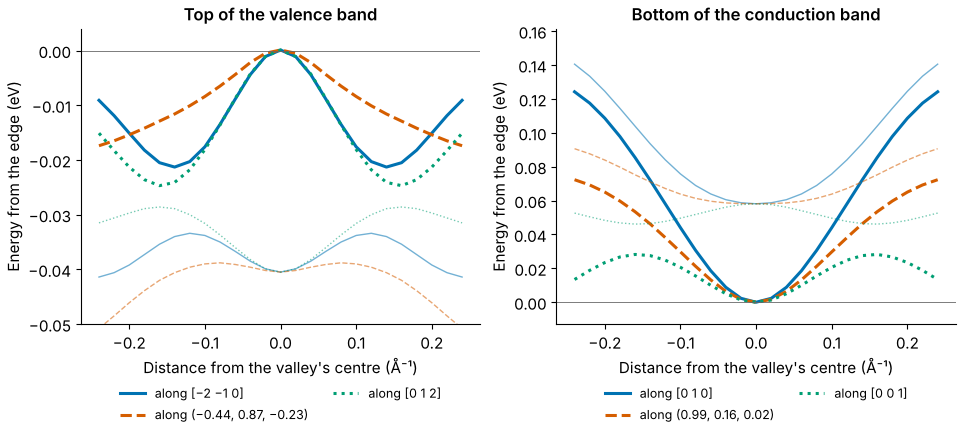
The interpolated bands of Ra2HoIn2I13 (S6) near each edge, in r²SCAN, along the three principal axes of that side's conductivity. Thick lines are the band at the edge, and thin ones any of the next three that come into view. The two panels have their own scales.

The band at the holes' edge, in eV from that edge, through k = (0.5, 0, 0):

| Distance (Å⁻¹) | Along [−2 −1 0] | Along (−0.44, 0.87, −0.23) | Along [0 1 2] |
| --- | --- | --- | --- |
| −0.24 | −0.0091 | −0.0174 | −0.0151 |
| −0.22 | −0.0119 | −0.0165 | −0.0183 |
| −0.20 | −0.0151 | −0.0154 | −0.0213 |
| −0.18 | −0.0182 | −0.0142 | −0.0236 |
| −0.16 | −0.0205 | −0.0129 | −0.0247 |
| −0.14 | −0.0213 | −0.0116 | −0.0241 |
| −0.12 | −0.0203 | −0.0101 | −0.0218 |
| −0.10 | −0.0176 | −0.0084 | −0.0181 |
| −0.08 | −0.0135 | −0.0065 | −0.0136 |
| −0.06 | −0.0089 | −0.0044 | −0.0088 |
| −0.04 | −0.0044 | −0.0022 | −0.0043 |
| −0.02 | −0.0011 | −0.0005 | −0.0011 |
| 0.00 | 0.0001 | 0.0001 | 0.0001 |
| 0.02 | −0.0011 | −0.0005 | −0.0011 |
| 0.04 | −0.0044 | −0.0022 | −0.0043 |
| 0.06 | −0.0089 | −0.0044 | −0.0088 |
| 0.08 | −0.0135 | −0.0065 | −0.0136 |
| 0.10 | −0.0176 | −0.0084 | −0.0181 |
| 0.12 | −0.0203 | −0.0101 | −0.0218 |
| 0.14 | −0.0213 | −0.0116 | −0.0241 |
| 0.16 | −0.0205 | −0.0129 | −0.0247 |
| 0.18 | −0.0182 | −0.0142 | −0.0236 |
| 0.20 | −0.0151 | −0.0154 | −0.0213 |
| 0.22 | −0.0119 | −0.0165 | −0.0183 |
| 0.24 | −0.0091 | −0.0174 | −0.0151 |

Its rise is its mean move away from the gap at ±0.04 Å⁻¹, and a parabola has m/mₑ = 3.81 eV Å² × k² over that rise. These masses are the fitted series' at this one point, and the next section's average over all the warm carriers. A rise that is smaller than the fit's miss of 3.8 meV gives only a rough one.

| Along | Rise (meV) | Mass (mₑ) |
| --- | --- | --- |
| [−2 −1 0] | 4.50 | 1.4 |
| (−0.44, 0.87, −0.23) | 2.30 | 2.7 |
| [0 1 2] | 4.40 | 1.4 |

The band at the electrons' edge, in eV from that edge, through k = (0, 0, 0):

| Distance (Å⁻¹) | Along [0 1 0] | Along (0.99, 0.16, 0.02) | Along [0 0 1] |
| --- | --- | --- | --- |
| −0.24 | 0.1242 | 0.0723 | 0.0134 |
| −0.22 | 0.1175 | 0.0692 | 0.0188 |
| −0.20 | 0.1086 | 0.0650 | 0.0234 |
| −0.18 | 0.0978 | 0.0597 | 0.0267 |
| −0.16 | 0.0854 | 0.0534 | 0.0282 |
| −0.14 | 0.0720 | 0.0462 | 0.0275 |
| −0.12 | 0.0580 | 0.0381 | 0.0248 |
| −0.10 | 0.0440 | 0.0297 | 0.0206 |
| −0.08 | 0.0306 | 0.0212 | 0.0155 |
| −0.06 | 0.0186 | 0.0132 | 0.0100 |
| −0.04 | 0.0088 | 0.0064 | 0.0050 |
| −0.02 | 0.0023 | 0.0017 | 0.0013 |
| 0.00 | 0.0000 | 0.0000 | 0.0000 |
| 0.02 | 0.0023 | 0.0017 | 0.0013 |
| 0.04 | 0.0088 | 0.0064 | 0.0050 |
| 0.06 | 0.0186 | 0.0132 | 0.0100 |
| 0.08 | 0.0306 | 0.0212 | 0.0155 |
| 0.10 | 0.0440 | 0.0297 | 0.0206 |
| 0.12 | 0.0580 | 0.0381 | 0.0248 |
| 0.14 | 0.0720 | 0.0462 | 0.0275 |
| 0.16 | 0.0854 | 0.0534 | 0.0282 |
| 0.18 | 0.0978 | 0.0597 | 0.0267 |
| 0.20 | 0.1086 | 0.0650 | 0.0234 |
| 0.22 | 0.1175 | 0.0692 | 0.0188 |
| 0.24 | 0.1242 | 0.0723 | 0.0134 |

Its rises and masses are found in the same way.

| Along | Rise (meV) | Mass (mₑ) |
| --- | --- | --- |
| [0 1 0] | 8.80 | 0.69 |
| (0.99, 0.16, 0.02) | 6.40 | 0.95 |
| [0 0 1] | 5.00 | 1.2 |

### Effective masses

The mass that counts for conduction averages over every valley and band that the carriers occupy. With one time τ between collisions, σ = ne²τ/m, so the calculated σ/τ and n give the tensor 1/m without any knowledge of τ.

For holes at 300 K, BoltzTraP2 returned these densities and conductivities, with σ/τ in 10¹⁶ S/(m s):

| Fermi level into the band (eV) | Holes per cm³ | xx | xy | xz | yy | yz | zz |
| --- | --- | --- | --- | --- | --- | --- | --- |
| −0.280 | 1.28×10¹⁶ | 0.0013 | 0.0002 | 0.0001 | 0.0011 | 0.0000 | 0.0008 |
| −0.260 | 2.77×10¹⁶ | 0.0027 | 0.0004 | 0.0002 | 0.0023 | 0.0000 | 0.0018 |
| −0.240 | 6.00×10¹⁶ | 0.0059 | 0.0008 | 0.0003 | 0.0050 | 0.0000 | 0.0038 |
| −0.220 | 1.30×10¹⁷ | 0.0129 | 0.0017 | 0.0007 | 0.0107 | −0.0001 | 0.0083 |
| −0.200 | 2.82×10¹⁷ | 0.0279 | 0.0037 | 0.0016 | 0.0233 | −0.0001 | 0.0179 |
| −0.180 | 6.10×10¹⁷ | 0.0605 | 0.0080 | 0.0035 | 0.0505 | −0.0003 | 0.0389 |
| −0.160 | 1.32×10¹⁸ | 0.1310 | 0.0172 | 0.0076 | 0.1093 | −0.0005 | 0.0842 |
| −0.140 | 2.86×10¹⁸ | 0.2834 | 0.0373 | 0.0164 | 0.2366 | −0.0012 | 0.1821 |
| −0.120 | 6.19×10¹⁸ | 0.6116 | 0.0806 | 0.0354 | 0.5112 | −0.0025 | 0.3934 |
| −0.100 | 1.34×10¹⁹ | 1.3128 | 0.1733 | 0.0760 | 1.1005 | −0.0053 | 0.8466 |
| −0.080 | 2.86×10¹⁹ | 2.7868 | 0.3694 | 0.1616 | 2.3504 | −0.0109 | 1.8062 |
| −0.060 | 6.06×10¹⁹ | 5.7814 | 0.7730 | 0.3361 | 4.9378 | −0.0210 | 3.7871 |

Between those rows, the 1.0×10¹⁷ holes per cm³ of a net doping of 10¹⁷ have this σ/τ, in the same unit:

```
    0.009915     0.001304     0.000573
    0.001304     0.008268    -0.000041
    0.000573    -0.000041     0.006366
```

Dividing by ne²/mₑ = 0.2818, also in that unit, gives 1/m in 1/mₑ:

```
    0.03519     0.00463     0.00203
    0.00463     0.02934    -0.00015
    0.00203    -0.00015     0.02259
```

Its principal masses are 26 along [2 1 0], over 30 along (−0.44, 0.87, −0.23) and over 30 along [0 1 2]. The conductivity mass of grains side by side is their harmonic mean, 34.4 mₑ, which says only that the band is flat and its carriers are localised. The Fermi level lies 0.227 eV from the edge, inside the gap, where one parabolic band of free electrons would hold 3.89×10¹⁵ per cm³. The density-of-states mass is therefore (1.00×10¹⁷/3.89×10¹⁵)^(2/3) = 8.71 mₑ.

With four different tenths of the k-points left out of the fit, though never the two at the edges, the conductivity mass is 35.86, 37.23, 41.31 and 34.68. Its largest change, 6.9 mₑ, is taken as the error from the sampling.

For electrons at 300 K, BoltzTraP2 returned these densities and conductivities, with σ/τ in 10¹⁶ S/(m s):

| Fermi level into the band (eV) | Electrons per cm³ | xx | xy | xz | yy | yz | zz |
| --- | --- | --- | --- | --- | --- | --- | --- |
| −0.224 | 1.35×10¹⁶ | 0.0077 | −0.0022 | 0.0001 | 0.0210 | 0.0000 | 0.0017 |
| −0.204 | 2.93×10¹⁶ | 0.0166 | −0.0047 | 0.0002 | 0.0454 | 0.0000 | 0.0036 |
| −0.184 | 6.36×10¹⁶ | 0.0360 | −0.0103 | 0.0005 | 0.0985 | 0.0001 | 0.0078 |
| −0.164 | 1.38×10¹⁷ | 0.0781 | −0.0222 | 0.0010 | 0.2134 | 0.0002 | 0.0169 |
| −0.144 | 2.99×10¹⁷ | 0.1691 | −0.0482 | 0.0021 | 0.4622 | 0.0004 | 0.0365 |
| −0.124 | 6.46×10¹⁷ | 0.3659 | −0.1043 | 0.0046 | 1.0005 | 0.0008 | 0.0788 |
| −0.104 | 1.40×10¹⁸ | 0.7896 | −0.2255 | 0.0098 | 2.1619 | 0.0018 | 0.1695 |
| −0.084 | 3.02×10¹⁸ | 1.6953 | −0.4861 | 0.0211 | 4.6549 | 0.0039 | 0.3612 |
| −0.064 | 6.49×10¹⁸ | 3.6011 | −1.0413 | 0.0445 | 9.9474 | 0.0082 | 0.7552 |
| −0.044 | 1.38×10¹⁹ | 7.4850 | −2.2020 | 0.0915 | 20.9346 | 0.0172 | 1.5197 |
| −0.024 | 2.88×10¹⁹ | 14.9275 | −4.5438 | 0.1783 | 42.7868 | 0.0346 | 2.8437 |
| −0.004 | 5.84×10¹⁹ | 27.7373 | −8.9865 | 0.3172 | 83.1473 | 0.0653 | 4.7128 |

Between those rows, the 1.0×10¹⁷ electrons per cm³ of a net doping of 10¹⁷ have this σ/τ, in the same unit:

```
    0.056701    -0.016143     0.000708
   -0.016143     0.154895     0.000129
    0.000708     0.000129     0.012243
```

Dividing by ne²/mₑ = 0.2818, also in that unit, gives 1/m in 1/mₑ:

```
    0.20122    -0.05729     0.00251
   -0.05729     0.54967     0.00046
    0.00251     0.00046     0.04345
```

Its principal masses are 1.8 along [0 1 0], 5.2 along (0.99, 0.16, 0.02) and 23 along [0 0 1]. The conductivity mass of grains side by side is their harmonic mean, 3.78 mₑ. The Fermi level lies 0.172 eV from the edge, inside the gap, where one parabolic band of free electrons would hold 3.22×10¹⁶ per cm³. The density-of-states mass is therefore (1.00×10¹⁷/3.22×10¹⁶)^(2/3) = 2.13 mₑ.

With four different tenths of the k-points left out of the fit, though never the two at the edges, the conductivity mass is 3.788, 3.812, 3.774 and 3.767. Its largest change, 0.035 mₑ, is taken as the error from the sampling. BoltzTraP2's four fits and sums, for both carriers, took 13 s on 4 CPUs (AMD EPYC).

Hotter carriers reach further from the edge, where a band is no longer a parabola and other valleys begin:

| Carriers | T (K) | Lightest | Middle | Heaviest | Conductivity mass | Density-of-states mass |
| --- | --- | --- | --- | --- | --- | --- |
| holes | 300 | 26.4 | over 30 | over 30 | over 30 | 8.71 |
| holes | 600 | over 30 | over 30 | over 30 | over 30 | 6.98 |
| holes | 900 | over 30 | over 30 | over 30 | over 30 | 6.13 |
| electrons | 300 | 1.79 | 5.21 | 23.0 | 3.78 | 2.13 |
| electrons | 600 | 3.41 | 13.8 | over 30 | 7.96 | 2.56 |
| electrons | 900 | 5.37 | 24.6 | over 30 | 12.9 | 2.55 |

### The undoped crystal

A band holds carriers as N = 2(m kT/2πħ²)^(3/2) levels at its edge would, with m the density-of-states mass above. Heat then excites nᵢ = √(N_c N_v) exp(−E_g/2kT) of each kind. The gap is 2.564 eV, as these bands have it, with no hybrid's correction, which may make nᵢ too high, and is kept at its value for atoms at rest.

| T (K) | N_c (per cm³) | N_v (per cm³) | E_g/2kT | nᵢ (per cm³) | Fermi level above the valence top (eV) |
| --- | --- | --- | --- | --- | --- |
| 300 | 7.79×10¹⁹ | 6.45×10²⁰ | 49.59 | 0.0654 | 1.309 |
| 600 | 2.91×10²⁰ | 1.31×10²¹ | 24.79 | 1.05×10¹⁰ | 1.321 |
| 900 | 5.30×10²⁰ | 1.98×10²¹ | 16.53 | 6.79×10¹³ | 1.333 |

### Limits

A mass's error bar is its largest change when a tenth of the k-points is left out of the fit. That covers the sampling alone, and not the functional or the model. Spin–orbit coupling is left out of S6, though heavy elements make up much of a band edge in the run that relaxed the cell, so that side's mass is uncertain. The 4f electrons are held in the core, so their levels and moments, which may trap or scatter carriers, are left out. No Boltzmann mobility is given for holes. The holes' conductivity mass is over 3 electron masses, so they would go only about an atomic spacing between collisions, and band transport doesn't describe them. No Boltzmann mobility is given for electrons. The electrons' conductivity mass is over 3 electron masses, so they would go only about an atomic spacing between collisions, and band transport doesn't describe them. Whether the crystal can be doped is a question for its defects.

## Thermoelectric transport in Ra2HoIn2I13 (S6)

The bands are VASP's, in r²SCAN, with a Hubbard U where the polymorph has one.

The values are those of state S6, which stands for the polymorph. The bands, and any rates of scattering, are those of the calculation of the carriers.

### From the bands alone

The Seebeck coefficient S is the mean entropy that a carrier takes with it, over its charge. It depends on how the time between collisions changes with energy, and not on its size, so with few carriers, all of one kind, the bands nearly settle it. Rigid bands are filled to each doping. Two simple models show how much it hangs on the scattering: one time for all carriers, and a rate in proportion to the density of states, as sound waves give. σ/τ is the conductivity for each second of that one time. A mean S is tr(σS)/tr σ, in which each direction counts by its conductivity, so off-diagonal terms can put it outside the three entries shown. The second model's rate can turn the sign of S, which is that model's doing and no prediction. Where heat excites about as many carriers as the doping gives, electrons and holes cancel in S, which then hangs on the gap and on the ratio of their times.

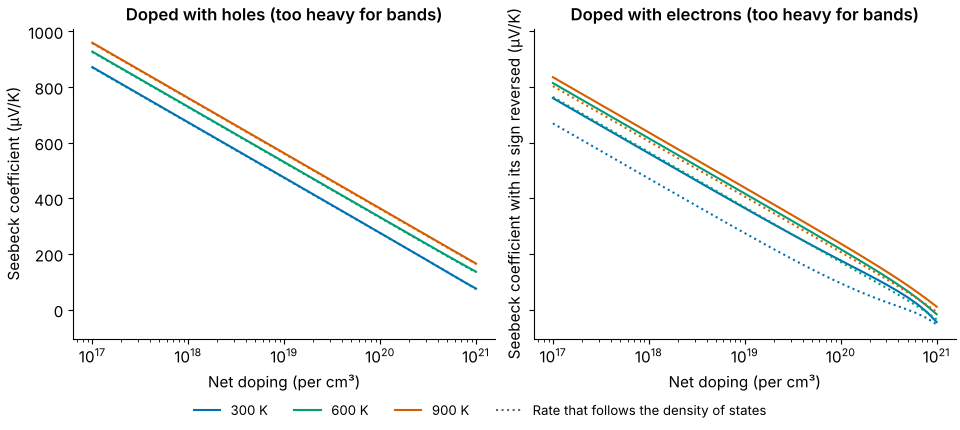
The Seebeck coefficient of Ra2HoIn2I13 (S6) from its bands alone, for grains side by side. Solid lines give every carrier the same time between collisions, and dotted ones a rate of scattering in proportion to the density of states. Where the carriers are too heavy for bands, the values are only formal.

With holes, which are too heavy for band transport, so that these are formal values, BoltzTraP2's sums give the following, with S in μV/K:

| T (K) | Net doping per cm³ | Fermi level into the band (eV) | S xx | S yy | S zz | Mean S | Mean S in the second model | σ/τ (S/(m s)) |
| --- | --- | --- | --- | --- | --- | --- | --- | --- |
| 300 | 10¹⁷ | −0.227 | +853 | +884 | +886 | +872 | +870 | 8.18×10¹³ |
| 300 | 3×10¹⁷ | −0.198 | +758 | +789 | +791 | +777 | +776 | 2.45×10¹⁴ |
| 300 | 10¹⁸ | −0.167 | +654 | +685 | +688 | +673 | +672 | 8.18×10¹⁴ |
| 300 | 3×10¹⁸ | −0.139 | +560 | +590 | +593 | +579 | +577 | 2.45×10¹⁵ |
| 300 | 10¹⁹ | −0.108 | +456 | +487 | +489 | +475 | +474 | 8.15×10¹⁵ |
| 300 | 3×10¹⁹ | −0.079 | +361 | +392 | +395 | +380 | +379 | 2.42×10¹⁶ |
| 300 | 10²⁰ | −0.046 | +257 | +286 | +291 | +276 | +275 | 7.84×10¹⁶ |
| 300 | 3×10²⁰ | −0.014 | +163 | +188 | +196 | +180 | +181 | 2.16×10¹⁷ |
| 300 | 10²¹ | +0.033 | +69 | +69 | +94 | +76 | +74 | 5.37×10¹⁷ |
| 600 | 10¹⁷ | −0.490 | +919 | +928 | +939 | +928 | +926 | 4.98×10¹³ |
| 600 | 3×10¹⁷ | −0.433 | +825 | +833 | +845 | +833 | +831 | 1.49×10¹⁴ |
| 600 | 10¹⁸ | −0.371 | +721 | +729 | +741 | +729 | +727 | 4.98×10¹⁴ |
| 600 | 3×10¹⁸ | −0.314 | +626 | +635 | +646 | +634 | +633 | 1.49×10¹⁵ |
| 600 | 10¹⁹ | −0.252 | +523 | +531 | +542 | +531 | +529 | 4.97×10¹⁵ |
| 600 | 3×10¹⁹ | −0.195 | +428 | +436 | +448 | +436 | +434 | 1.48×10¹⁶ |
| 600 | 10²⁰ | −0.131 | +325 | +332 | +344 | +332 | +331 | 4.86×10¹⁶ |
| 600 | 3×10²⁰ | −0.070 | +231 | +237 | +249 | +238 | +236 | 1.39×10¹⁷ |
| 600 | 10²¹ | +0.007 | +133 | +134 | +146 | +137 | +134 | 3.94×10¹⁷ |
| 900 | 10¹⁷ | −0.767 | +953 | +961 | +966 | +959 | +958 | 3.68×10¹³ |
| 900 | 3×10¹⁷ | −0.682 | +859 | +866 | +871 | +865 | +863 | 1.10×10¹⁴ |
| 900 | 10¹⁸ | −0.589 | +755 | +763 | +767 | +761 | +759 | 3.68×10¹⁴ |
| 900 | 3×10¹⁸ | −0.503 | +660 | +668 | +672 | +666 | +665 | 1.10×10¹⁵ |
| 900 | 10¹⁹ | −0.410 | +557 | +564 | +569 | +563 | +561 | 3.67×10¹⁵ |
| 900 | 3×10¹⁹ | −0.324 | +462 | +469 | +474 | +468 | +466 | 1.10×10¹⁶ |
| 900 | 10²⁰ | −0.229 | +358 | +366 | +370 | +364 | +362 | 3.62×10¹⁶ |
| 900 | 3×10²⁰ | −0.140 | +264 | +271 | +275 | +269 | +268 | 1.05×10¹⁷ |
| 900 | 10²¹ | −0.033 | +161 | +169 | +170 | +166 | +164 | 3.13×10¹⁷ |

With four different tenths of the k-points left out of the fit, the mean S at 300 K and 10¹⁹ holes per cm³ is +472.8, +474.4, +479.6 and +473.6.

With electrons, which are too heavy for band transport, so that these are formal values, BoltzTraP2's sums give the following, with S in μV/K:

| T (K) | Net doping per cm³ | Fermi level into the band (eV) | S xx | S yy | S zz | Mean S | Mean S in the second model | σ/τ (S/(m s)) |
| --- | --- | --- | --- | --- | --- | --- | --- | --- |
| 300 | 10¹⁷ | −0.172 | −731 | −777 | −668 | −760 | −670 | 7.46×10¹⁴ |
| 300 | 3×10¹⁷ | −0.144 | −636 | −682 | −573 | −666 | −575 | 2.24×10¹⁵ |
| 300 | 10¹⁸ | −0.113 | −533 | −579 | −470 | −562 | −471 | 7.45×10¹⁵ |
| 300 | 3×10¹⁸ | −0.084 | −438 | −484 | −375 | −468 | −377 | 2.22×10¹⁶ |
| 300 | 10¹⁹ | −0.052 | −335 | −381 | −272 | −365 | −275 | 7.29×10¹⁶ |
| 300 | 3×10¹⁹ | −0.023 | −243 | −289 | −179 | −273 | −185 | 2.09×10¹⁷ |
| 300 | 10²⁰ | +0.013 | −144 | −190 | −83 | −177 | −95 | 6.13×10¹⁷ |
| 300 | 3×10²⁰ | +0.051 | −54 | −99 | −16 | −90 | −27 | 1.39×10¹⁸ |
| 300 | 10²¹ | +0.120 | +82 | +44 | +21 | +44 | +53 | 1.82×10¹⁸ |
| 600 | 10¹⁷ | −0.412 | −791 | −821 | −763 | −814 | −765 | 3.54×10¹⁴ |
| 600 | 3×10¹⁷ | −0.356 | −697 | −726 | −668 | −720 | −670 | 1.06×10¹⁵ |
| 600 | 10¹⁸ | −0.293 | −593 | −623 | −564 | −616 | −566 | 3.54×10¹⁵ |
| 600 | 3×10¹⁸ | −0.236 | −498 | −528 | −470 | −521 | −472 | 1.06×10¹⁶ |
| 600 | 10¹⁹ | −0.174 | −394 | −424 | −366 | −417 | −368 | 3.50×10¹⁶ |
| 600 | 3×10¹⁹ | −0.116 | −299 | −329 | −272 | −323 | −274 | 1.03×10¹⁷ |
| 600 | 10²⁰ | −0.050 | −194 | −223 | −170 | −217 | −171 | 3.20×10¹⁷ |
| 600 | 3×10²⁰ | +0.016 | −94 | −122 | −79 | −118 | −78 | 7.92×10¹⁷ |
| 600 | 10²¹ | +0.119 | +33 | +16 | +15 | +16 | +34 | 1.24×10¹⁸ |
| 900 | 10¹⁷ | −0.665 | −823 | −838 | −808 | −836 | −804 | 2.19×10¹⁴ |
| 900 | 3×10¹⁷ | −0.580 | −728 | −744 | −713 | −741 | −709 | 6.56×10¹⁴ |
| 900 | 10¹⁸ | −0.486 | −624 | −640 | −609 | −637 | −605 | 2.19×10¹⁵ |
| 900 | 3×10¹⁸ | −0.401 | −529 | −545 | −515 | −542 | −510 | 6.54×10¹⁵ |
| 900 | 10¹⁹ | −0.307 | −426 | −441 | −411 | −438 | −407 | 2.17×10¹⁶ |
| 900 | 3×10¹⁹ | −0.221 | −331 | −346 | −316 | −343 | −312 | 6.41×10¹⁶ |
| 900 | 10²⁰ | −0.124 | −225 | −240 | −213 | −238 | −207 | 2.02×10¹⁷ |
| 900 | 3×10²⁰ | −0.029 | −127 | −138 | −119 | −137 | −110 | 5.18×10¹⁷ |
| 900 | 10²¹ | +0.106 | −20 | −7 | −23 | −11 | +8 | 9.41×10¹⁷ |

With four different tenths of the k-points left out of the fit, the mean S at 300 K and 10¹⁹ electrons per cm³ is −365.0, −365.2, −365.4 and −364.4.

### Limits

The error bar on a Seebeck coefficient from the bands alone is its largest change when a tenth of the k-points is left out of the fit. That covers the sampling alone, and not the functional or the model. Spin–orbit coupling is left out of S6, though heavy elements make up much of a band edge in the run that relaxed the cell, so that side's mass is uncertain. The 4f electrons are held in the core, so their levels and moments, which may trap or scatter carriers, are left out. No power factor is given for holes. The holes' conductivity mass is over 3 electron masses, so they would go only about an atomic spacing between collisions, and band transport doesn't describe them. No power factor is given for electrons. The electrons' conductivity mass is over 3 electron masses, so they would go only about an atomic spacing between collisions, and band transport doesn't describe them. The holes are so heavy that they may hop, and the Seebeck coefficient of a band then doesn't apply. The electrons are so heavy that they may hop, and the Seebeck coefficient of a band then doesn't apply. The bands are taken as rigid, and as they are at 0 K. Whether the crystal can be doped so far, or survives these temperatures, isn't decided here.
